# Simulated properties of NaB4SbF16, polymorph F1

The nominal charges in NaB4SbF16 are Na +1, B +3, Sb +3 and F -1. A structure search gave the polymorphs and their orderings their names. “The learned potential” is the interatomic potential of that search. These logs supplement a report on the compound, whose other calculations supply the inputs that aren't derived here.

F1-1, one ordering of polymorph F1, as relaxed in r²SCAN+rVV10 with no U, in fractional coordinates:
P1; a 4.666, b 10.795, c 11.689, α 68.2, β 90.0, γ 77.5
Na 0.871 0.662 0.873
Na 0.327 0.662 0.373
B 0.185 0.870 0.698
B 0.424 0.566 0.114
B 0.428 0.345 0.919
B 0.643 0.953 0.951
B 0.803 0.870 0.198
B 0.871 0.566 0.614
B 0.087 0.345 0.419
B 0.261 0.954 0.451
Sb 0.559 0.212 0.248
Sb 0.089 0.212 0.748
F 0.184 0.001 0.691
F 0.180 0.195 0.203
F 0.245 0.465 0.911
F 0.248 0.254 0.908
F 0.175 0.648 0.042
F 0.588 0.276 0.038
F 0.516 0.002 0.413
F 0.915 0.849 0.681
F 0.677 0.001 0.191
F 0.350 0.858 0.585
F 0.030 0.056 0.449
F 0.781 0.875 0.891
F 0.626 0.359 0.831
F 0.661 0.545 0.048
F 0.349 0.423 0.175
F 0.774 0.600 0.711
F 0.094 0.848 0.181
F 0.485 0.195 0.703
F 0.149 0.466 0.410
F 0.358 0.254 0.408
F 0.655 0.545 0.548
F 0.996 0.276 0.538
F 0.772 0.056 0.949
F 0.734 0.769 0.298
F 0.354 0.769 0.798
F 0.648 0.858 0.085
F 0.341 0.002 0.913
F 0.201 0.875 0.390
F 0.875 0.359 0.331
F 0.038 0.648 0.542
F 0.089 0.423 0.675
F 0.487 0.600 0.211
Na has 8 F at 2.31–2.76 Å; B has 4 F at 1.35–1.56 Å; Sb has 3 F at 1.91–2.25 Å (uncounted ones from 2.30).
By those neighbours, the Na polyhedra share corners with one another and form chains; the B polyhedra share corners with one another and form isolated groups; no two Sb share an anion. All the bonds between cations and anions together form sheets.

A calculation below may use another cell or other axes, or relax the structure again.

## Thermal expansion and heat capacity of polymorph F1

The phonons here are calculated in the learned interatomic potential that was used for the structure search.

A harmonic crystal doesn't expand. A real one does because its frequencies change with strain, so that straining it can lower the phonons' free energy at the cost of some elastic energy. Two routes are taken. The first expands to first order about the static structure, which gives every direction. The second finds the least of the free energy over several volumes, which also gives the bulk modulus against temperature, but it keeps the static shape of the cell at each volume. Neither includes the change of frequency that the phonons' own amplitudes bring.

Polymorph F1's values are those of ordering F1-1 (P1, 44 atoms) alone. It stands for 100% of the weight at 300 K, which is its own and that of any other orderings that weren't calculated and are assigned to it. It is periodic, so disorder among the sites isn't included.

### Polymorph F1

The ordering (P1, 44 atoms) was taken from DFT and relaxed again in the learned potential, since phonons need a structure at rest in the forces that are used. Its volume went from 12.082 to 12.546 Å³ per atom, a change of 3.8%, and the furthest that an atom moved within the cell was 0.143 Å. The conventional cell is then a = 4.761, b = 10.944 and c = 11.755 Å, with α = 68.0°, β = 90.0° and γ = 77.4°.

The force constants come from moving each of the 44 atoms of the primitive cell by ±0.02 Å along three axes, in a supercell of 2772 atoms. On a mesh of 12×6×6 wave vectors, which avoids Γ, the frequencies reach 40.21 THz and average 13.16 THz. As interpolated, the lowest is imaginary, at 0.34i THz, and the 0.01% of the modes that are imaginary or under 0.1 THz are left out of every sum.

The softest interpolated modes were calculated again in supercells that hold their wave vectors, which are given in the conventional cell's reciprocal axes.

| q | Atoms in the supercell | Lowest mode as interpolated (THz) | Calculated directly (THz) |
| --- | --- | --- | --- |
| (−1/17, −1/17, −1/17) | 748 | 0.39i | 0.23 |

The mesh's modes are spread as follows, per atom of the crystal. Each mode is divided among the elements by their shares of its kinetic energy.

| Frequency (THz) | All | B | F | Na | Sb |
| --- | --- | --- | --- | --- | --- |
| 0.00 to 1.34 | 0.0946 | 0.0057 | 0.0712 | 0.0038 | 0.0139 |
| 1.34 to 2.68 | 0.3817 | 0.0230 | 0.3022 | 0.0098 | 0.0468 |
| 2.68 to 4.02 | 0.3448 | 0.0175 | 0.2847 | 0.0123 | 0.0303 |
| 4.02 to 5.36 | 0.2918 | 0.0085 | 0.1815 | 0.0851 | 0.0166 |
| 5.36 to 6.70 | 0.1563 | 0.0046 | 0.1215 | 0.0218 | 0.0083 |
| 6.70 to 8.04 | 0.0486 | 0.0014 | 0.0340 | 0.0022 | 0.0110 |
| 8.04 to 9.38 | 0.1364 | 0.0057 | 0.1300 | 0.0003 | 0.0003 |
| 9.38 to 10.72 | 0.0804 | 0.0003 | 0.0798 | 0.0001 | 0.0002 |
| 10.72 to 12.06 | 0.1469 | 0.0004 | 0.1454 | 0.0001 | 0.0010 |
| 12.06 to 13.40 | 0.0455 | 0.0013 | 0.0441 | 0.0000 | 0.0000 |
| 13.40 to 14.74 | 0.0706 | 0.0069 | 0.0635 | 0.0001 | 0.0001 |
| 14.74 to 16.08 | 0.3052 | 0.0250 | 0.2797 | 0.0003 | 0.0003 |
| 16.08 to 17.42 | 0.1242 | 0.0137 | 0.1103 | 0.0000 | 0.0001 |
| 17.42 to 18.76 | 0.0499 | 0.0158 | 0.0314 | 0.0001 | 0.0026 |
| 18.76 to 20.11 | 0.0743 | 0.0272 | 0.0430 | 0.0001 | 0.0040 |
| 20.11 to 21.45 | 0.0122 | 0.0065 | 0.0056 | 0.0000 | 0.0001 |
| 21.45 to 22.79 | 0.0888 | 0.0174 | 0.0712 | 0.0000 | 0.0002 |
| 22.79 to 24.13 | 0.0021 | 0.0004 | 0.0017 | 0.0000 | 0.0000 |
| 24.13 to 25.47 | 0.0455 | 0.0062 | 0.0393 | 0.0000 | 0.0000 |
| 25.47 to 26.81 | 0.0560 | 0.0242 | 0.0316 | 0.0000 | 0.0002 |
| 26.81 to 28.15 | 0.0349 | 0.0221 | 0.0127 | 0.0000 | 0.0001 |
| 28.15 to 29.49 | 0.0108 | 0.0075 | 0.0033 | 0.0000 | 0.0000 |
| 29.49 to 30.83 | 0.0346 | 0.0240 | 0.0106 | 0.0000 | 0.0000 |
| 32.17 to 33.51 | 0.0455 | 0.0342 | 0.0112 | 0.0000 | 0.0001 |
| 33.51 to 34.85 | 0.0429 | 0.0327 | 0.0102 | 0.0000 | 0.0000 |
| 34.85 to 36.19 | 0.0476 | 0.0370 | 0.0105 | 0.0000 | 0.0000 |
| 36.19 to 37.53 | 0.0992 | 0.0768 | 0.0224 | 0.0000 | 0.0000 |
| 37.53 to 38.87 | 0.0830 | 0.0642 | 0.0187 | 0.0000 | 0.0000 |
| 38.87 to 40.21 | 0.0455 | 0.0352 | 0.0103 | 0.0000 | 0.0000 |

#### Heat capacity and entropy

With x = hν/kT, a mode adds k·x²eˣ/(eˣ − 1)² to the heat capacity, k[x/(eˣ − 1) − ln(1 − e⁻ˣ)] to the entropy, and hν/2 + kT ln(1 − e⁻ˣ) to the free energy. These are averaged over the mesh, and given per atom. The mean square frequency is 299.92 THz², which corresponds to a Debye temperature of (h/k)·√(5⟨ν²⟩/3) = 1073 K.

| T (K) | Free energy (meV) | Energy (meV) | Entropy (k) | Cv (k) | Cv (J/(g K)) |
| --- | --- | --- | --- | --- | --- |
| 0 | 81.64 | 81.64 | 0.0000 | 0.0000 | 0.0000 |
| 30 | 81.52 | 81.91 | 0.1501 | 0.3068 | 0.1141 |
| 40 | 81.35 | 82.25 | 0.2608 | 0.4684 | 0.1741 |
| 50 | 81.07 | 82.72 | 0.3813 | 0.6142 | 0.2284 |
| 75 | 79.92 | 84.37 | 0.6879 | 0.9014 | 0.3352 |
| 100 | 78.12 | 86.55 | 0.9779 | 1.1164 | 0.4151 |
| 125 | 75.72 | 89.15 | 1.2467 | 1.2951 | 0.4815 |
| 150 | 72.76 | 92.11 | 1.4969 | 1.4515 | 0.5397 |
| 200 | 65.31 | 98.95 | 1.9519 | 1.7145 | 0.6375 |
| 250 | 56.01 | 106.81 | 2.3579 | 1.9243 | 0.7155 |
| 300 | 45.05 | 115.48 | 2.7242 | 2.0934 | 0.7784 |
| 350 | 32.58 | 124.80 | 3.0576 | 2.2311 | 0.8295 |
| 400 | 18.74 | 134.67 | 3.3632 | 2.3437 | 0.8714 |
| 450 | 3.64 | 144.97 | 3.6447 | 2.4362 | 0.9058 |
| 500 | −12.64 | 155.64 | 3.9055 | 2.5125 | 0.9342 |
| 600 | −48.36 | 177.82 | 4.3744 | 2.6284 | 0.9773 |
| 700 | −87.86 | 200.84 | 4.7861 | 2.7096 | 1.0075 |
| 800 | −130.71 | 224.45 | 5.1519 | 2.7680 | 1.0292 |
| 900 | −176.55 | 248.50 | 5.4805 | 2.8110 | 1.0452 |
| 1000 | −225.08 | 272.87 | 5.7785 | 2.8434 | 1.0572 |

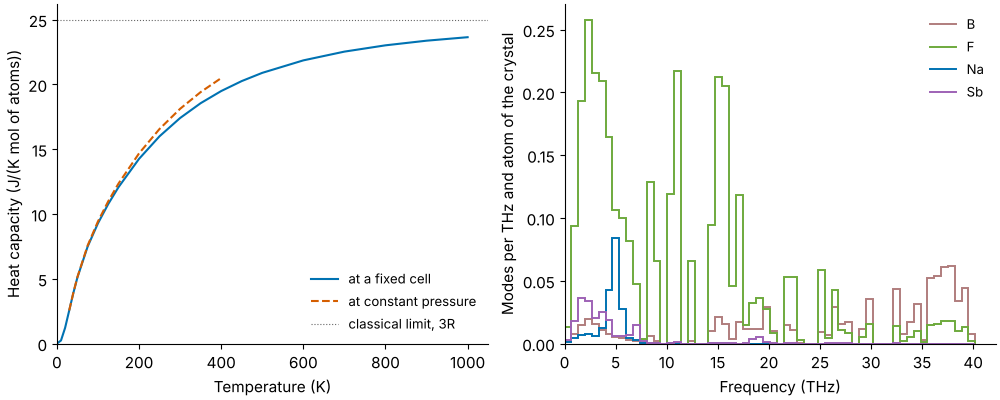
The lattice's heat capacity in F1 (left), and the density of the phonons from which it comes, divided among the elements by their shares of each mode's kinetic energy (right). The curve at constant pressure ends before the strain from warming passes 1.7% in the mean or 3% in one direction.

#### Stiffness

The cell was strained by ±0.6% in each of the six Voigt directions, with shears as engineering strains, and its atoms were relaxed each time. x, y and z are the Cartesian axes in which the conventional cell's unit vectors are a = (1.000, 0.001, 0.000), b = (0.217, 0.976, 0.000), c = (0.000, 0.384, 0.923). Stresses are in GPa, and positive in tension.

| Strain | xx | yy | zz | yz | xz | xy | Energy (meV/atom) | Largest shift (Å) |
| --- | --- | --- | --- | --- | --- | --- | --- | --- |
| +xx | 0.136 | 0.018 | 0.062 | −0.009 | 0.000 | 0.000 | 0.036 | 0.026 |
| −xx | −0.149 | −0.018 | −0.066 | 0.009 | 0.000 | 0.000 | 0.038 | 0.025 |
| +yy | 0.017 | 0.214 | 0.059 | 0.009 | 0.000 | 0.000 | 0.054 | 0.027 |
| −yy | −0.019 | −0.230 | −0.063 | −0.010 | 0.000 | 0.000 | 0.057 | 0.027 |
| +zz | 0.061 | 0.059 | 0.259 | −0.009 | 0.000 | 0.000 | 0.065 | 0.026 |
| −zz | −0.067 | −0.063 | −0.273 | 0.011 | 0.000 | 0.000 | 0.067 | 0.026 |
| +yz | −0.010 | 0.008 | −0.012 | 0.096 | 0.000 | 0.000 | 0.026 | 0.019 |
| −yz | 0.008 | −0.011 | 0.009 | −0.096 | 0.000 | 0.000 | 0.026 | 0.019 |
| +xz | 0.000 | 0.000 | −0.002 | 0.000 | 0.078 | −0.002 | 0.022 | 0.011 |
| −xz | 0.000 | 0.000 | −0.002 | 0.000 | −0.078 | 0.003 | 0.022 | 0.011 |
| +xy | −0.001 | −0.001 | −0.001 | 0.000 | −0.002 | 0.042 | 0.014 | 0.024 |
| −xy | −0.001 | 0.000 | −0.001 | 0.000 | 0.002 | −0.042 | 0.014 | 0.024 |

Each column of the stiffness is the difference between two such stresses over 0.012. So C₁₁ = (0.136 − (−0.149))/0.012 = 23.8 GPa. Making the matrix symmetric and giving it the relaxed structure's symmetry changes no entry by more than 0.1 GPa.

| C (GPa) | xx | yy | zz | yz | xz | xy |
| --- | --- | --- | --- | --- | --- | --- |
| xx | 23.8 | 3.0 | 10.6 | −1.5 | 0.0 | 0.0 |
| yy | 3.0 | 37.0 | 10.1 | 1.6 | 0.0 | 0.0 |
| zz | 10.6 | 10.1 | 44.3 | −1.7 | 0.0 | 0.0 |
| yz | −1.5 | 1.6 | −1.7 | 16.0 | 0.0 | 0.0 |
| xz | 0.0 | 0.0 | 0.0 | 0.0 | 13.0 | −0.4 |
| xy | 0.0 | 0.0 | 0.0 | 0.0 | −0.4 | 7.1 |

Its least eigenvalue is 7.0 GPa, so it resists every strain. Its inverse is the compliance S, and one over the sum of S's upper left nine entries is the static bulk modulus under even pressure, 15.1 GPa.

#### Grüneisen parameters

The force constants were calculated again in each of the twelve strained cells. A mode with eigenvector e and angular frequency ω then has γᵢ = −⟨e|∂D/∂εᵢ|e⟩/(2ω²) = −∂ln ω/∂εᵢ, where D is the dynamical matrix, and its volume parameter is the mean of γ along x, y and z. The optical modes at Γ are these. Each tensor is given the relaxed structure's symmetry, since a supercell can have less. Modes within 0.005 THz share their mean. No separate long-range electric term is added to the phonons, so the splitting of longitudinal from transverse optical modes is missing at Γ and rough near it.

| Mode | THz | Mostly | γ xx | γ yy | γ zz | γ volume |
| --- | --- | --- | --- | --- | --- | --- |
| 4 | 1.00 | F 93% | 6.14 | −1.09 | 3.73 | 2.93 |
| 5 | 1.22 | F 87% | 1.80 | 3.64 | 3.11 | 2.85 |
| 6 | 1.39 | F 68% | 1.22 | 1.60 | 1.90 | 1.57 |
| 7 | 1.51 | F 82% | 3.62 | 2.84 | 1.07 | 2.51 |
| 8 | 1.52 | F 75% | 2.10 | 1.90 | 2.91 | 2.30 |
| 9 | 1.58 | F 77% | 1.36 | 2.98 | 0.39 | 1.58 |
| 10 | 1.65 | F 79% | 1.69 | 3.08 | 2.89 | 2.55 |
| 11 | 1.91 | F 84% | 0.72 | 1.31 | 1.16 | 1.06 |
| 12 | 1.96 | F 90% | 1.56 | 2.14 | 1.32 | 1.67 |
| 13 | 2.01 | F 89% | 2.11 | 3.31 | 1.27 | 2.23 |
| 14 | 2.02 | F 70% | 1.05 | 1.61 | 1.64 | 1.43 |
| 15 | 2.13 | F 68% | 0.33 | 2.25 | 1.42 | 1.33 |
| 16 | 2.19 | F 85% | 1.88 | 1.72 | 1.63 | 1.74 |
| 17 | 2.37 | F 87% | 0.88 | 1.96 | 3.08 | 1.97 |
| 18 | 2.38 | F 81% | 0.88 | 1.96 | 3.08 | 1.97 |
| 19 | 2.44 | F 87% | 0.33 | 0.97 | 3.25 | 1.52 |
| 20 | 2.47 | F 82% | 1.40 | 0.31 | 2.25 | 1.32 |
| 21 | 2.50 | F 76% | 0.69 | 1.83 | 1.06 | 1.19 |
| 22 | 2.69 | F 81% | 0.78 | 0.84 | 2.11 | 1.24 |
| 23 | 2.71 | F 82% | 0.91 | 2.64 | 2.71 | 2.09 |
| 24 | 2.86 | F 83% | 0.75 | 1.23 | 2.30 | 1.42 |
| 25 | 2.94 | F 88% | 1.21 | 2.47 | 1.59 | 1.76 |
| 26 | 2.98 | F 87% | 0.44 | 1.80 | 2.71 | 1.65 |
| 27 | 3.11 | F 83% | 1.53 | 1.51 | 2.72 | 1.92 |
| 28 | 3.31 | F 76% | 1.06 | 1.01 | 1.72 | 1.26 |
| 29 | 3.35 | F 85% | 1.15 | 1.45 | 1.50 | 1.37 |
| 30 | 3.39 | F 85% | 1.38 | 0.79 | 1.78 | 1.32 |
| 31 | 3.43 | F 67% | 1.41 | 0.71 | 1.08 | 1.07 |
| 32 | 3.59 | F 83% | 1.21 | 1.13 | 2.57 | 1.64 |
| 33 | 3.62 | F 88% | 1.29 | 1.83 | 2.71 | 1.94 |
| 34 | 3.63 | F 90% | 1.06 | 1.54 | 2.34 | 1.64 |
| 35 | 3.71 | F 96% | 1.84 | 2.22 | 2.63 | 2.23 |
| 36 | 3.95 | F 83% | 0.27 | 1.05 | 1.73 | 1.02 |
| 37 | 3.99 | F 60% | 0.75 | 1.52 | 1.19 | 1.15 |
| 38 | 4.10 | F 66% | 0.37 | 0.86 | 1.50 | 0.91 |
| 39 | 4.18 | Na 53% | 0.09 | 0.57 | 2.23 | 0.96 |
| 40 | 4.26 | F 68% | 0.71 | 0.36 | 2.63 | 1.23 |
| 41 | 4.35 | Na 51% | 0.57 | 1.28 | 2.38 | 1.41 |
| 42 | 4.41 | F 72% | 0.91 | 1.97 | 2.26 | 1.71 |
| 43 | 4.54 | F 92% | 0.77 | 1.08 | 1.54 | 1.13 |
| 44 | 4.60 | F 72% | 0.69 | 1.65 | 3.13 | 1.82 |
| 45 | 4.67 | F 77% | 0.53 | 2.60 | 0.50 | 1.21 |
| 46 | 4.90 | F 78% | 0.54 | 1.51 | 1.90 | 1.32 |
| 47 | 5.01 | F 53% | 0.24 | 2.51 | 2.00 | 1.58 |
| 48 | 5.07 | Na 54% | 0.72 | 4.34 | 2.25 | 2.44 |
| 49 | 5.23 | F 51% | 0.66 | 3.01 | 1.00 | 1.56 |
| 50 | 5.36 | F 52% | 0.56 | 0.18 | 2.72 | 1.15 |
| 51 | 5.65 | F 58% | 0.54 | 0.79 | 3.35 | 1.56 |
| 52 | 5.83 | F 83% | 0.34 | 0.71 | 0.61 | 0.55 |
| 53 | 5.95 | F 89% | 0.46 | 1.07 | 0.76 | 0.77 |
| 54 | 6.33 | F 80% | 0.12 | 0.19 | 0.44 | 0.25 |
| 55 | 6.42 | F 94% | 0.08 | 0.01 | 0.91 | 0.33 |
| 56 | 6.60 | F 71% | 0.29 | 0.06 | 0.33 | 0.23 |
| 57 | 7.05 | F 69% | 0.18 | 0.15 | 0.30 | 0.21 |
| 58 | 7.12 | F 65% | 0.20 | 0.10 | 0.39 | 0.23 |
| 59 | 8.21 | F 95% | 0.31 | 0.31 | 0.22 | 0.28 |
| 60 | 8.28 | F 96% | 0.34 | 0.30 | 0.83 | 0.49 |
| 61 | 8.43 | F 94% | 0.32 | 0.32 | 0.91 | 0.51 |
| 62 | 8.61 | F 94% | 0.42 | 0.39 | 0.54 | 0.45 |
| 63 | 8.96 | F 96% | 0.09 | 0.05 | 0.81 | 0.32 |
| 64 | 9.35 | F 96% | 0.19 | 0.24 | 0.94 | 0.46 |
| 65 | 10.23 | F 99% | 0.20 | 0.50 | 0.20 | 0.30 |
| 66 | 10.31 | F 98% | 0.22 | 0.49 | 0.20 | 0.30 |
| 67 | 10.67 | F 100% | 0.10 | 0.21 | 0.21 | 0.17 |
| 68 | 10.76 | F 100% | 0.18 | 0.28 | 0.44 | 0.30 |
| 69 | 10.99 | F 98% | 0.32 | 0.39 | 0.51 | 0.41 |
| 70 | 11.01 | F 98% | 0.39 | 0.43 | 0.63 | 0.49 |
| 71 | 11.14 | F 99% | 0.31 | 0.22 | 0.39 | 0.30 |
| 72 | 11.17 | F 99% | 0.19 | 0.07 | 0.19 | 0.15 |
| 73 | 11.33 | F 100% | 0.20 | 0.05 | 0.29 | 0.18 |
| 74 | 11.39 | F 100% | 0.19 | 0.18 | 0.34 | 0.24 |
| 75 | 12.47 | F 97% | 0.21 | 0.22 | 0.20 | 0.21 |
| 76 | 12.56 | F 97% | 0.20 | 0.22 | 0.30 | 0.24 |
| 77 | 14.08 | F 88% | 0.06 | 0.05 | 0.14 | 0.08 |
| 78 | 14.15 | F 90% | 0.07 | 0.10 | 0.19 | 0.12 |
| 79 | 14.76 | F 91% | 0.32 | 0.42 | 0.65 | 0.46 |
| 80 | 14.94 | F 90% | 0.19 | 0.18 | 0.08 | 0.15 |
| 81 | 14.95 | F 93% | 0.32 | 0.45 | 0.91 | 0.56 |
| 82 | 15.03 | F 90% | 0.21 | 0.32 | 0.28 | 0.27 |
| 83 | 15.15 | F 90% | 0.15 | 0.25 | 0.10 | 0.17 |
| 84 | 15.18 | F 90% | 0.15 | 0.27 | 0.33 | 0.25 |
| 85 | 15.30 | F 91% | 0.25 | 0.26 | 0.32 | 0.28 |
| 86 | 15.37 | F 91% | 0.19 | 0.21 | 0.23 | 0.21 |
| 87 | 15.43 | F 91% | 0.16 | 0.29 | 0.38 | 0.28 |
| 88 | 15.48 | F 94% | 0.13 | 0.36 | 0.40 | 0.30 |
| 89 | 15.51 | F 93% | 0.14 | 0.26 | 0.31 | 0.24 |
| 90 | 15.76 | F 94% | 0.06 | 0.03 | 0.04 | 0.05 |
| 91 | 15.82 | F 92% | 0.11 | 0.06 | 0.12 | 0.09 |
| 92 | 15.94 | F 92% | 0.17 | 0.12 | 0.25 | 0.18 |
| 93 | 16.11 | F 91% | 0.10 | 0.18 | 0.20 | 0.16 |
| 94 | 16.14 | F 93% | 0.06 | 0.15 | 0.22 | 0.14 |
| 95 | 16.87 | F 94% | 0.16 | 0.15 | 0.30 | 0.20 |
| 96 | 16.92 | F 93% | 0.16 | 0.13 | 0.29 | 0.19 |
| 97 | 17.10 | B 55% | 0.06 | 0.05 | 0.15 | 0.09 |
| 98 | 17.29 | F 91% | −0.01 | 0.01 | 0.16 | 0.05 |
| 99 | 17.54 | F 79% | 0.12 | 0.12 | 0.76 | 0.33 |
| 100 | 18.31 | F 87% | −0.80 | −0.06 | −0.16 | −0.34 |
| 101 | 18.40 | F 86% | −0.79 | −0.07 | −0.13 | −0.33 |
| 102 | 19.42 | B 55% | 0.17 | 0.26 | 0.44 | 0.29 |
| 103 | 19.89 | B 53% | 0.20 | 0.35 | 0.57 | 0.37 |
| 104 | 20.52 | B 56% | 0.22 | 0.20 | 0.53 | 0.32 |
| 105 | 21.85 | F 76% | 0.20 | 0.15 | 0.40 | 0.25 |
| 106 | 21.87 | F 79% | 0.16 | 0.09 | 0.28 | 0.17 |
| 107 | 22.32 | F 82% | 0.33 | 0.40 | 0.44 | 0.39 |
| 108 | 22.66 | F 78% | 0.37 | 0.45 | 0.67 | 0.49 |
| 109 | 25.08 | F 90% | 0.11 | 0.04 | 0.06 | 0.07 |
| 110 | 25.26 | F 79% | 0.14 | 0.06 | 0.03 | 0.08 |
| 111 | 25.92 | B 68% | 0.25 | 0.26 | 0.02 | 0.18 |
| 112 | 26.21 | F 69% | 0.13 | 0.12 | 0.15 | 0.13 |
| 113 | 26.63 | F 67% | 0.12 | 0.09 | 0.24 | 0.15 |
| 114 | 27.76 | B 64% | 0.22 | 0.33 | 0.40 | 0.32 |
| 115 | 29.64 | B 70% | 0.23 | 0.12 | 0.20 | 0.18 |
| 116 | 29.71 | B 70% | 0.23 | 0.16 | 0.21 | 0.20 |
| 117 | 32.59 | B 76% | −0.05 | −0.09 | −0.30 | −0.15 |
| 118 | 32.86 | B 76% | 0.00 | −0.09 | −0.40 | −0.17 |
| 119 | 33.68 | B 76% | 0.03 | 0.18 | 0.05 | 0.09 |
| 120 | 33.70 | B 76% | 0.01 | 0.17 | 0.03 | 0.07 |
| 121 | 35.87 | B 78% | 0.01 | −0.31 | 0.00 | −0.10 |
| 122 | 35.96 | B 78% | 0.07 | −0.33 | −0.02 | −0.09 |
| 123 | 36.26 | B 77% | −0.07 | −0.07 | −0.02 | −0.05 |
| 124 | 36.37 | B 78% | −0.01 | −0.03 | −0.04 | −0.03 |
| 125 | 36.86 | B 77% | −0.07 | −0.10 | 0.12 | −0.02 |
| 126 | 37.13 | B 77% | −0.08 | 0.05 | 0.04 | 0.00 |
| 127 | 37.38 | B 77% | −0.12 | 0.25 | 0.01 | 0.05 |
| 128 | 37.45 | B 77% | −0.03 | 0.03 | −0.12 | −0.04 |
| 129 | 37.54 | B 77% | −0.06 | 0.13 | 0.11 | 0.06 |
| 130 | 38.23 | B 78% | −0.04 | 0.10 | 0.03 | 0.03 |
| 131 | 39.27 | B 78% | −0.02 | −0.02 | 0.07 | 0.01 |
| 132 | 39.37 | B 77% | 0.01 | 0.02 | −0.03 | 0.00 |

Over the whole mesh, with the branches numbered by frequency at each wave vector:

| Branch | Range (THz) | Mean γ | Its standard deviation | Heat capacity at 300 K (k) | Mostly |
| --- | --- | --- | --- | --- | --- |
| 1 | 0.34i to 0.81 | 1.38 | 2.32 | 0.981 | F 78% |
| 2 | 0.17 to 0.95 | 1.50 | 0.97 | 0.999 | F 77% |
| 3 | 0.29 to 1.29 | 1.94 | 0.57 | 0.997 | F 71% |
| 4 | 0.98 to 1.49 | 2.04 | 0.41 | 0.997 | F 73% |
| 5 | 1.10 to 1.57 | 2.00 | 0.46 | 0.996 | F 75% |
| 6 | 1.23 to 1.68 | 1.93 | 0.36 | 0.995 | F 73% |
| 7 | 1.36 to 1.77 | 1.96 | 0.34 | 0.995 | F 73% |
| 8 | 1.44 to 1.84 | 1.97 | 0.29 | 0.994 | F 75% |
| 9 | 1.55 to 1.91 | 2.02 | 0.28 | 0.993 | F 78% |
| 10 | 1.59 to 1.98 | 1.78 | 0.30 | 0.993 | F 78% |
| 11 | 1.75 to 2.05 | 1.78 | 0.29 | 0.992 | F 83% |
| 12 | 1.86 to 2.15 | 1.88 | 0.33 | 0.991 | F 81% |
| 13 | 1.94 to 2.23 | 1.68 | 0.27 | 0.991 | F 81% |
| 14 | 2.02 to 2.31 | 1.83 | 0.26 | 0.990 | F 80% |
| 15 | 2.08 to 2.37 | 1.75 | 0.20 | 0.989 | F 80% |
| 16 | 2.19 to 2.43 | 1.73 | 0.21 | 0.989 | F 80% |
| 17 | 2.24 to 2.50 | 1.68 | 0.18 | 0.988 | F 81% |
| 18 | 2.28 to 2.57 | 1.65 | 0.18 | 0.987 | F 81% |
| 19 | 2.37 to 2.62 | 1.56 | 0.22 | 0.987 | F 81% |
| 20 | 2.50 to 2.70 | 1.56 | 0.18 | 0.986 | F 81% |
| 21 | 2.54 to 2.78 | 1.50 | 0.21 | 0.985 | F 83% |
| 22 | 2.59 to 2.84 | 1.61 | 0.20 | 0.984 | F 82% |
| 23 | 2.68 to 2.96 | 1.71 | 0.17 | 0.983 | F 84% |
| 24 | 2.82 to 3.02 | 1.70 | 0.16 | 0.982 | F 83% |
| 25 | 2.92 to 3.09 | 1.58 | 0.14 | 0.981 | F 85% |
| 26 | 2.98 to 3.15 | 1.61 | 0.13 | 0.980 | F 85% |
| 27 | 3.09 to 3.30 | 1.82 | 0.18 | 0.979 | F 85% |
| 28 | 3.18 to 3.34 | 1.73 | 0.24 | 0.977 | F 83% |
| 29 | 3.27 to 3.41 | 1.68 | 0.21 | 0.976 | F 84% |
| 30 | 3.32 to 3.47 | 1.72 | 0.20 | 0.976 | F 83% |
| 31 | 3.40 to 3.61 | 1.64 | 0.19 | 0.974 | F 82% |
| 32 | 3.47 to 3.66 | 1.60 | 0.19 | 0.973 | F 82% |
| 33 | 3.53 to 3.78 | 1.49 | 0.17 | 0.972 | F 81% |
| 34 | 3.64 to 3.91 | 1.39 | 0.20 | 0.970 | F 82% |
| 35 | 3.70 to 4.00 | 1.51 | 0.21 | 0.969 | F 82% |
| 36 | 3.83 to 4.05 | 1.42 | 0.20 | 0.967 | F 79% |
| 37 | 3.96 to 4.17 | 1.29 | 0.24 | 0.966 | F 73% |
| 38 | 4.07 to 4.20 | 1.20 | 0.17 | 0.964 | F 75% |
| 39 | 4.16 to 4.35 | 1.25 | 0.19 | 0.962 | F 69% |
| 40 | 4.23 to 4.44 | 1.46 | 0.20 | 0.961 | F 65% |
| 41 | 4.31 to 4.53 | 1.41 | 0.13 | 0.959 | F 67% |
| 42 | 4.41 to 4.62 | 1.51 | 0.17 | 0.958 | F 71% |
| 43 | 4.50 to 4.78 | 1.23 | 0.35 | 0.955 | F 70% |
| 44 | 4.54 to 4.84 | 1.43 | 0.25 | 0.954 | F 60% |
| 45 | 4.68 to 4.91 | 1.27 | 0.39 | 0.952 | F 58% |
| 46 | 4.78 to 5.00 | 1.18 | 0.22 | 0.950 | F 63% |
| 47 | 4.95 to 5.22 | 1.77 | 0.42 | 0.948 | F 48% |
| 48 | 5.05 to 5.26 | 2.00 | 0.40 | 0.946 | Na 52% |
| 49 | 5.10 to 5.57 | 1.45 | 0.25 | 0.943 | F 48% |
| 50 | 5.20 to 5.62 | 1.61 | 0.41 | 0.940 | F 49% |
| 51 | 5.47 to 5.84 | 0.98 | 0.32 | 0.935 | F 70% |
| 52 | 5.65 to 5.91 | 0.43 | 0.26 | 0.932 | F 79% |
| 53 | 5.90 to 6.17 | 0.67 | 0.13 | 0.927 | F 87% |
| 54 | 5.98 to 6.34 | 0.38 | 0.15 | 0.924 | F 86% |
| 55 | 6.38 to 6.90 | 0.36 | 0.03 | 0.915 | F 88% |
| 56 | 6.44 to 6.98 | 0.34 | 0.05 | 0.913 | F 84% |
| 57 | 6.69 to 7.24 | 0.13 | 0.08 | 0.905 | F 71% |
| 58 | 6.78 to 7.92 | 0.18 | 0.05 | 0.899 | F 68% |
| 59 | 8.20 to 8.32 | 0.38 | 0.03 | 0.867 | F 95% |
| 60 | 8.22 to 8.34 | 0.44 | 0.02 | 0.865 | F 95% |
| 61 | 8.36 to 8.46 | 0.47 | 0.03 | 0.862 | F 95% |
| 62 | 8.46 to 8.61 | 0.44 | 0.01 | 0.858 | F 94% |
| 63 | 8.97 to 9.17 | 0.36 | 0.04 | 0.842 | F 96% |
| 64 | 9.18 to 9.35 | 0.43 | 0.02 | 0.836 | F 97% |
| 65 | 10.14 to 10.27 | 0.29 | 0.01 | 0.805 | F 99% |
| 66 | 10.15 to 10.31 | 0.28 | 0.02 | 0.804 | F 99% |
| 67 | 10.63 to 10.74 | 0.23 | 0.02 | 0.789 | F 99% |
| 68 | 10.66 to 10.76 | 0.27 | 0.01 | 0.787 | F 100% |
| 69 | 10.85 to 11.02 | 0.37 | 0.06 | 0.780 | F 98% |
| 70 | 10.88 to 11.07 | 0.39 | 0.04 | 0.779 | F 98% |
| 71 | 11.00 to 11.16 | 0.22 | 0.03 | 0.775 | F 99% |
| 72 | 11.12 to 11.19 | 0.25 | 0.03 | 0.772 | F 99% |
| 73 | 11.30 to 11.36 | 0.20 | 0.01 | 0.766 | F 100% |
| 74 | 11.31 to 11.39 | 0.23 | 0.01 | 0.765 | F 100% |
| 75 | 12.45 to 12.54 | 0.23 | 0.01 | 0.724 | F 97% |
| 76 | 12.52 to 12.61 | 0.24 | 0.01 | 0.722 | F 97% |
| 77 | 14.08 to 14.15 | 0.11 | 0.04 | 0.665 | F 89% |
| 78 | 14.12 to 14.18 | 0.08 | 0.02 | 0.663 | F 90% |
| 79 | 14.61 to 14.84 | 0.51 | 0.08 | 0.643 | F 91% |
| 80 | 14.64 to 14.94 | 0.44 | 0.17 | 0.640 | F 91% |
| 81 | 14.89 to 15.09 | 0.30 | 0.06 | 0.633 | F 90% |
| 82 | 14.92 to 15.12 | 0.29 | 0.04 | 0.632 | F 90% |
| 83 | 15.09 to 15.17 | 0.17 | 0.02 | 0.627 | F 90% |
| 84 | 15.12 to 15.18 | 0.20 | 0.03 | 0.626 | F 90% |
| 85 | 15.29 to 15.37 | 0.23 | 0.02 | 0.620 | F 92% |
| 86 | 15.33 to 15.39 | 0.22 | 0.02 | 0.619 | F 91% |
| 87 | 15.42 to 15.47 | 0.28 | 0.01 | 0.616 | F 91% |
| 88 | 15.44 to 15.52 | 0.28 | 0.01 | 0.615 | F 92% |
| 89 | 15.51 to 15.76 | 0.21 | 0.04 | 0.610 | F 94% |
| 90 | 15.63 to 15.81 | 0.10 | 0.02 | 0.606 | F 94% |
| 91 | 15.78 to 15.91 | 0.13 | 0.02 | 0.602 | F 92% |
| 92 | 15.79 to 15.95 | 0.16 | 0.02 | 0.600 | F 92% |
| 93 | 16.05 to 16.15 | 0.13 | 0.01 | 0.592 | F 93% |
| 94 | 16.07 to 16.33 | 0.14 | 0.01 | 0.591 | F 93% |
| 95 | 16.87 to 16.91 | 0.20 | 0.01 | 0.563 | F 94% |
| 96 | 16.90 to 16.93 | 0.20 | 0.01 | 0.562 | F 93% |
| 97 | 17.12 to 17.29 | 0.03 | 0.01 | 0.551 | F 75% |
| 98 | 17.27 to 17.32 | 0.04 | 0.01 | 0.548 | F 88% |
| 99 | 17.57 to 18.39 | 0.29 | 0.21 | 0.525 | F 58% |
| 100 | 18.02 to 18.64 | 0.03 | 0.28 | 0.509 | F 65% |
| 101 | 18.42 to 19.36 | −0.10 | 0.13 | 0.487 | F 74% |
| 102 | 19.06 to 19.61 | 0.11 | 0.17 | 0.475 | F 60% |
| 103 | 19.65 to 20.44 | 0.34 | 0.03 | 0.458 | B 51% |
| 104 | 19.75 to 20.69 | 0.37 | 0.04 | 0.451 | B 50% |
| 105 | 21.73 to 21.90 | 0.19 | 0.02 | 0.396 | F 78% |
| 106 | 21.79 to 21.93 | 0.18 | 0.01 | 0.394 | F 79% |
| 107 | 22.34 to 22.57 | 0.37 | 0.01 | 0.376 | F 83% |
| 108 | 22.54 to 22.98 | 0.42 | 0.03 | 0.369 | F 82% |
| 109 | 25.06 to 25.22 | 0.07 | 0.00 | 0.301 | F 88% |
| 110 | 25.12 to 25.26 | 0.07 | 0.00 | 0.299 | F 85% |
| 111 | 25.92 to 26.35 | 0.18 | 0.02 | 0.275 | B 52% |
| 112 | 26.21 to 26.47 | 0.15 | 0.01 | 0.272 | F 66% |
| 113 | 26.61 to 27.53 | 0.22 | 0.03 | 0.258 | B 51% |
| 114 | 27.24 to 27.94 | 0.31 | 0.02 | 0.241 | B 67% |
| 115 | 29.38 to 29.75 | 0.18 | 0.01 | 0.202 | B 70% |
| 116 | 29.47 to 29.91 | 0.19 | 0.01 | 0.200 | B 69% |
| 117 | 32.23 to 33.09 | −0.16 | 0.01 | 0.151 | B 75% |
| 118 | 32.46 to 33.34 | −0.14 | 0.01 | 0.147 | B 75% |
| 119 | 33.70 to 34.78 | 0.09 | 0.01 | 0.126 | B 76% |
| 120 | 33.73 to 34.89 | 0.10 | 0.02 | 0.124 | B 76% |
| 121 | 35.87 to 36.02 | −0.08 | 0.01 | 0.106 | B 78% |
| 122 | 35.93 to 36.21 | −0.07 | 0.01 | 0.105 | B 78% |
| 123 | 36.28 to 36.65 | −0.06 | 0.02 | 0.100 | B 77% |
| 124 | 36.33 to 36.72 | −0.06 | 0.01 | 0.099 | B 77% |
| 125 | 36.85 to 37.20 | −0.01 | 0.01 | 0.095 | B 77% |
| 126 | 37.06 to 37.40 | −0.01 | 0.01 | 0.093 | B 77% |
| 127 | 37.40 to 37.84 | 0.01 | 0.03 | 0.089 | B 77% |
| 128 | 37.46 to 37.98 | 0.01 | 0.02 | 0.087 | B 77% |
| 129 | 37.59 to 38.36 | 0.02 | 0.02 | 0.084 | B 77% |
| 130 | 38.10 to 38.69 | 0.04 | 0.01 | 0.081 | B 78% |
| 131 | 38.97 to 39.62 | 0.01 | 0.01 | 0.075 | B 77% |
| 132 | 39.29 to 40.21 | 0.01 | 0.01 | 0.072 | B 77% |

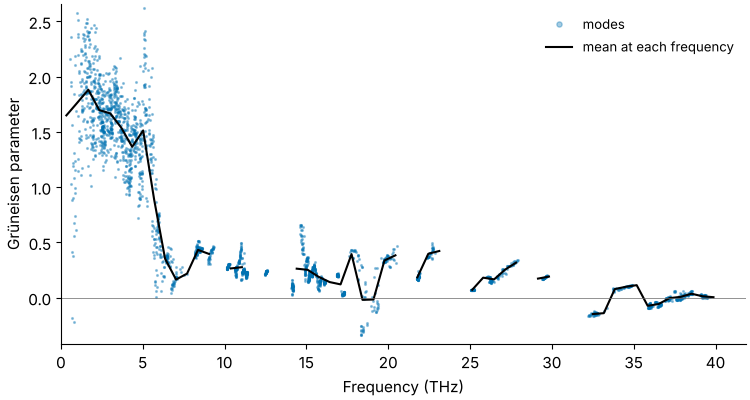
The volume Grüneisen parameters of 2,500 modes of F1 picked at random from the mesh, of which 15 lie outside the plot. A positive one softens as the crystal swells. Modes with a negative one hold 2.3% of the heat capacity at 300 K.

#### Expansion to first order

Warming at a fixed cell builds up a thermal pressure, positive in compression, whose slope with temperature is Σ c·γᵢ/V over the modes, where c is a mode's heat capacity. Letting the cell yield turns that into α = S·Σ c·γ/V. At 300 K, Cv = 2.0934 k per atom and V = 12.546 Å³ per atom, so Cv/V = 2.3038 MPa/K.

| Direction | γ, weighted by heat capacity | Thermal pressure's slope (MPa/K) | α (10⁻⁶/K) |
| --- | --- | --- | --- |
| xx | 0.848 | 1.954 | 58.92 |
| yy | 0.892 | 2.056 | 39.19 |
| zz | 1.238 | 2.851 | 41.41 |
| yz | −0.007 | −0.017 | 5.04 |
| xz | 0.000 | 0.000 | −0.01 |
| xy | 0.000 | 0.000 | 0.02 |

The first three add up to a volume coefficient of 139.5×10⁻⁶/K, and the shears are engineering strains. The tensor's principal values are 37.5, 43.1, 58.9×10⁻⁶/K. Zero-point motion alone swells the static cell by 1.61% in volume. The heat capacity at constant pressure adds T·V·α·C·α, which is 0.0855 k per atom at 300 K.

| T (K) | γ = αBV/Cv | α along a (10⁻⁶/K) | along b | along c | α volume | Volume over the static one (%) | Cp (J/(K mol of atoms)) |
| --- | --- | --- | --- | --- | --- | --- | --- |
| 30 | 1.777 | 25.17 | 8.49 | 7.25 | 39.62 | 1.649 | 2.556 |
| 40 | 1.685 | 33.04 | 13.65 | 12.68 | 57.37 | 1.698 | 3.910 |
| 50 | 1.612 | 38.77 | 18.12 | 17.50 | 71.96 | 1.763 | 5.137 |
| 75 | 1.471 | 47.12 | 25.93 | 26.13 | 96.36 | 1.976 | 7.577 |
| 100 | 1.357 | 51.25 | 30.46 | 31.27 | 110.13 | 2.236 | 9.427 |
| 125 | 1.261 | 53.63 | 33.28 | 34.56 | 118.68 | 2.523 | 10.979 |
| 150 | 1.180 | 55.17 | 35.20 | 36.85 | 124.50 | 2.827 | 12.349 |
| 200 | 1.059 | 57.06 | 37.65 | 39.83 | 131.95 | 3.470 | 14.676 |
| 250 | 0.976 | 58.18 | 39.13 | 41.66 | 136.50 | 4.142 | 16.565 |
| 300 | 0.917 | 58.92 | 40.12 | 42.87 | 139.52 | 4.832 | 18.117 |
| 350 | 0.873 | 59.44 | 40.81 | 43.70 | 141.62 | 5.535 | 19.406 |
| 400 | 0.840 | 59.83 | 41.31 | 44.28 | 143.13 | 6.248 | 20.487 |

Under 30 K the mesh is too coarse for the few modes that count. By 450 K the strain from warming has passed 1.7% in the mean or 3% in one direction, and a theory of first order gives no value.

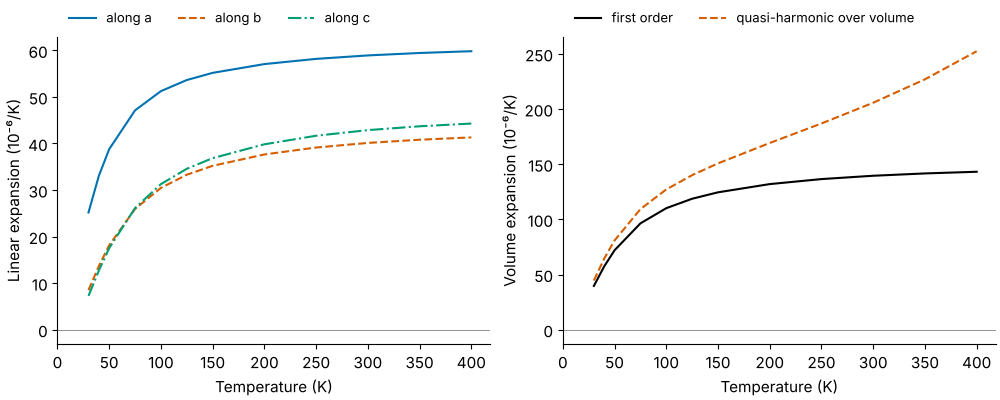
The coefficients of thermal expansion of F1, along the conventional cell's axes to first order (left) and of its volume (right). The first-order curves end before the strain from warming passes 1.7% in the mean or 3% in one direction. The quasi-harmonic curve ends where its least free energy leaves the volumes in the fit, or at 1,000 K.

#### The quasi-harmonic approximation over volume

At each of these volumes the cell's shape and the atoms were relaxed in the static potential, and the phonons were calculated again. Energies are in meV per atom, the static one being measured from the static minimum.

| Change (%) | Volume (Å³/atom) | Static energy | Static pressure (GPa) | Lowest mode (THz) | Mean (THz) | Phonons' free energy at 0 K | 300 K | 600 K | 900 K | In the fit |
| --- | --- | --- | --- | --- | --- | --- | --- | --- | --- | --- |
| −3.5 | 12.107 | 0.81 | 0.620 | 0.31i | 13.277 | 82.36 | 47.17 | −44.36 | −170.62 | yes |
| −2.0 | 12.295 | 0.25 | 0.331 | 0.31i | 13.225 | 82.04 | 46.23 | −46.13 | −173.25 | yes |
| −1.0 | 12.420 | 0.06 | 0.158 | 0.33i | 13.192 | 81.84 | 45.63 | −47.25 | −174.91 | yes |
| 0.0 | 12.546 | 0.00 | 0.000 | 0.34i | 13.161 | 81.64 | 45.06 | −48.33 | −176.51 | yes |
| 1.0 | 12.671 | 0.06 | −0.145 | 0.33i | 13.130 | 81.46 | 44.48 | −49.44 | −178.15 | yes |
| 2.0 | 12.797 | 0.22 | −0.277 | 0.34i | 13.101 | 81.27 | 43.95 | −50.44 | −179.64 | yes |
| 3.5 | 12.985 | 0.66 | −0.457 | 0.37i | 13.059 | 81.01 | 43.11 | −52.04 | −182.01 | yes |
| 5.0 | 13.173 | 1.29 | −0.613 | 0.37i | 13.021 | 80.77 | 42.34 | −53.51 | −184.19 | yes |
| 7.0 | 13.424 | 2.39 | −0.797 | 0.38i | 12.969 | 80.45 | 41.25 | −55.59 | −187.29 | yes |
| 9.5 | 13.738 | 4.14 | −0.980 | 0.41i | 12.906 | 80.07 | 39.78 | −58.43 | −191.52 | yes |

Modes that are imaginary or under 0.1 THz are left out of the sums, and take their entropy with them. So the fit uses the longest run of volumes round the static one in which a real lowest mode keeps a third of its frequency, the share that is left out changes by under 0.05%, the cell relaxed, and the results lie on smooth curves.

The static energy is fitted by a third-order Birch–Murnaghan curve, which gives the calculated pressures within 0.01 GPa, and the phonons' free energy by a parabola, which misses it at 300 K by at most 0.066 meV per atom. Their sum F is least at the equilibrium volume. There B = V·∂²F/∂V², α = (∂s/∂V)/B with s the entropy, and Cp = Cv + T·V·B·α².

| T (K) | Volume (Å³/atom) | B (GPa) | α volume (10⁻⁶/K) | The same to first order | Cp (J/(K mol of atoms)) |
| --- | --- | --- | --- | --- | --- |
| 0 | 12.7538 | 14.1 | 0.0 | 0.0 | 0.000 |
| 50 | 12.7762 | 13.8 | 80.9 | 72.0 | 5.275 |
| 75 | 12.8068 | 13.6 | 109.3 | 96.4 | 7.711 |
| 100 | 12.8451 | 13.2 | 127.1 | 110.1 | 9.557 |
| 125 | 12.8879 | 12.9 | 140.1 | 118.7 | 11.115 |
| 150 | 12.9352 | 12.5 | 150.7 | 124.5 | 12.500 |
| 200 | 13.0392 | 11.8 | 169.2 | 132.0 | 14.879 |
| 250 | 13.1558 | 11.0 | 186.9 | 136.5 | 16.852 |
| 300 | 13.2854 | 10.2 | 205.7 | 139.5 | 18.528 |
| 350 | 13.4294 | 9.3 | 226.9 | 141.6 | 19.994 |
| 400 | 13.5912 | 8.4 | 252.4 | 143.1 | 21.326 |

By 450 K the least free energy has left the volumes in the fit, and no value is given.

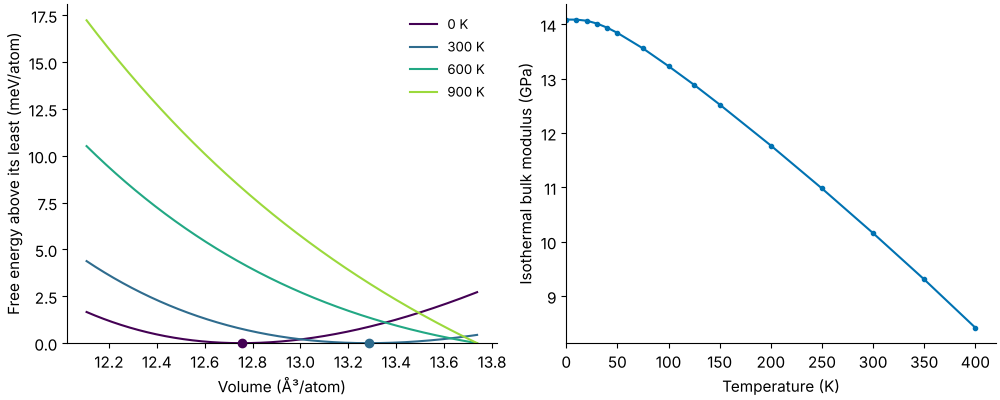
The fitted quasi-harmonic free energy of F1 against volume, each curve measured from its own lowest value, with a dot on each minimum that lies inside the range (left). The bulk modulus is the curvature at the minimum (right).

#### Error bars

The first-order calculation was repeated with a supercell of 1364 atoms, a mesh of 10×4×4 and strains of ±1.0%. Its lowest mode is 0.40i THz. At 300 K the two runs give the following.

| Run | α along a (10⁻⁶/K) | along b | along c | α volume | γ = αBV/Cv | Static B (GPa) | Cp (J/(K mol of atoms)) | Entropy (J/(K mol of atoms)) |
| --- | --- | --- | --- | --- | --- | --- | --- | --- |
| Main | 58.92 | 40.12 | 42.87 | 139.52 | 0.92 | 15.14 | 18.12 | 22.65 |
| Repeated | 61.45 | 41.68 | 41.70 | 141.99 | 0.93 | 15.16 | 18.13 | 22.67 |

The fit over volume was repeated without an outer volume.

| Fit | B (GPa) | α volume (10⁻⁶/K) |
| --- | --- | --- |
| All volumes | 10.16 | 205.71 |
| Without the smallest | 9.72 | 216.62 |
| Without the largest | 11.16 | 177.10 |

| Value | Source | Arithmetic | Change |
| --- | --- | --- | --- |
| Volume expansion, first order (10⁻⁶/K) | supercell, mesh and strain | 141.99 − 139.52 | 2.47 |
| Volume expansion, first order (10⁻⁶/K) | the two theories | 205.71 − 139.52 | 66.19 |
| Volume expansion, quasi-harmonic over volume (10⁻⁶/K) | the two theories | 139.52 − 205.71 | −66.19 |
| Volume expansion, quasi-harmonic over volume (10⁻⁶/K) | the fit's range | 177.10 − 205.71 | −28.61 |
| Grüneisen parameter, αBV/Cv | supercell, mesh and strain | 0.93 − 0.92 | 0.01 |
| Grüneisen parameter, αBV/Cv | the two theories | 66.19 × 0.0066, which is BV/Cv in 10⁶ K | 0.44 |
| Cp (J/(K mol of atoms)) | supercell, mesh and strain | 18.13 − 18.12 | 0.01 |
| Cp (J/(K mol of atoms)) | the expansion's bar | 2 × 66.24/139.52 × 0.71, which is Cp − Cv | 0.67 |
| Vibrational entropy (J/(K mol of atoms)) | supercell, mesh and strain | 22.67 − 22.65 | 0.02 |
| Static bulk modulus (GPa) | supercell, mesh and strain | 15.16 − 15.14 | 0.02 |
| Bulk modulus, quasi-harmonic over volume (GPa) | the fit's range | 11.16 − 10.16 | 1.00 |

A value's bar is the root of the sum of the squares of its changes, and at least one in the last place that is printed.

### The polymorph's values

| At 300 K | Value | Error bar | The bar covers |
| --- | --- | --- | --- |
| Volume expansion, first order (10⁻⁶/K) | 139.5 | ±66.2 | supercell, mesh and strain; the two theories |
| Volume expansion, quasi-harmonic over volume (10⁻⁶/K) | 205.7 | ±72.1 | the two theories; the fit's range |
| Grüneisen parameter, αBV/Cv | 0.92 | ±0.44 | supercell, mesh and strain; the two theories |
| Cp (J/(K mol of atoms)) | 18.12 | ±0.67 | supercell, mesh and strain; the expansion's bar |
| Vibrational entropy (J/(K mol of atoms)) | 22.65 | ±0.02 | supercell, mesh and strain |
| Static bulk modulus (GPa) | 15.1 | ±0.1 | supercell, mesh and strain |
| Bulk modulus, quasi-harmonic over volume (GPa) | 10.2 | ±1.0 | the fit's range |
| Cp (J/(g K)) | 0.810 | ±0.030 | supercell, mesh and strain; the expansion's bar |
| Debye temperature of the hot limit, from the mean square frequency (K) | 1073 | not calculated | nothing |

The linear expansion of F1 at 300 K, to first order and in 10⁻⁶/K, is:

| Run | Along a | Along b | Along c | Least principal value | Middle | Greatest |
| --- | --- | --- | --- | --- | --- | --- |
| Main | 58.9 | 40.1 | 42.9 | 37.5 | 43.1 | 58.9 |
| Repeated with other settings | 61.4 | 41.7 | 41.7 | 37.8 | 42.8 | 61.4 |

As a test, six supercells were drawn from the harmonic phonons' own distribution of displacements, with zero-point motion. This is the rms force that the harmonic constants miss in them, as a share of the whole, at the first of 100, 300 and 600 K where it passes 40%. The test's supercell is smaller than the phonons', and has harmonic constants of its own. A large share need not shift an element's mean frequency much.

| T (K) | All atoms of F1 | B | F | Na | Sb |
| --- | --- | --- | --- | --- | --- |
| 100 | 28% | 24% | 31% | 42% | 20% |
| 300 | 51% | 33% | 60% | 53% | 26% |

No bar covers anharmonicity beyond the quasi-harmonic level or the functional's error. With the force constants interpolated between the supercell's own wave vectors, F1 has imaginary modes down to 0.39i THz, which are left out of any sum that meets them. At q = (−1/17, −1/17, −1/17) in the conventional cell's reciprocal axes, interpolation gives 0.39i THz, and a supercell that holds that wave vector gives 0.23 THz. So that mode is an artefact of the interpolation. False softness tends to overstate the atoms' thermal motion, and makes other values that hang on the lowest modes less sure. In F1 51% of the rms force at 300 K isn't harmonic, so its values at that temperature and above are rough. For Na in F1 42% of the rms force isn't harmonic at 100 K, so that element's motion is rough from there. No separate long-range electric term is added to the phonons, so the splitting of longitudinal from transverse optical modes is missing at Γ and rough near it. Values above room temperature assume that the phase survives.

The route over volume fits a parabola to the phonons' free energy and entropy. On the same volumes, other polynomials give:

| T (K) | Fit | Volume expansion (10⁻⁶/K) | Bulk modulus (GPa) |
| --- | --- | --- | --- |
| 300 | Parabola, as above | 205.7 | 10.2 |
| 300 | Cubic | 245.3 | 8.5 |
| 300 | Quartic | 237.8 | 8.6 |

So these quasi-harmonic values hang on the fit's order, which no bar covers. The higher orders also follow the noise more, so they don't replace the parabola's.

## Inelastic neutron scattering of polymorph F1

The phonons here are calculated in the learned interatomic potential that was used for the structure search.

A neutron that creates a phonon loses that phonon's energy, so the scattering at each momentum transfer Q maps the spectrum. For one mode of angular frequency ω and eigenvector e, the strength is |Σ b·exp(−Q·U·Q/2)·(Q·e)/√m|²·(n + 1)·ħ/(2ω). Σ runs over the primitive cell's N atoms, b is the natural element's coherent scattering length in pymatgen's table, U the atom's mean square displacement, m its mass and n the mode's occupation. The dynamical matrix is taken at Q with the atoms' positions in its phases, so e already holds the phase factor through which the atoms interfere. S(Q, E) is the sum of the strengths in an energy bin, averaged over the directions of Q, and divided by N and by the bin's width. Modes under 0.1 THz are left out.

Polymorph F1's values are those of ordering F1-1 (P1, 44 atoms) alone. It stands for 100% of the weight at 300 K, which is its own and that of any other orderings that weren't calculated and are assigned to it. It is periodic, so disorder among the sites isn't included.

### Polymorph F1

The phonons are the learned potential's, from a supercell of 2772 atoms. In each of 40 shells of Q, 0.25 1/Å thick, 100 vectors were drawn at random. The table gives S(Q, E) in thousandths of fm² per meV and atom, averaged over ranges of Q in 1/Å. Empty rows are skipped. Below the optical modes the scattering comes from few of the vectors, and is the least sure. Warming fills the low modes, but its thermal factor also weakens every one-phonon line, so the warm spectrum can lie under the cold one at high energies.

| Energy (meV) | 20 K, Q 0 to 2 | 20 K, Q 2 to 4 | 20 K, Q 4 to 6 | 20 K, Q 6 to 8 | 20 K, Q 8 to 10 | 300 K, Q 2 to 10 |
| --- | --- | --- | --- | --- | --- | --- |
| 0.0 to 2.6 | 2.7 | 15.1 | 43.2 | 83.8 | 137.3 | 194.7 |
| 2.6 to 5.2 | 8.5 | 81.6 | 206.3 | 314.3 | 429.9 | 456.7 |
| 5.2 to 7.7 | 8.3 | 71.6 | 190.8 | 295.1 | 425.9 | 308.3 |
| 7.7 to 10.3 | 10.4 | 75.1 | 199.8 | 311.8 | 459.8 | 244.6 |
| 10.3 to 12.9 | 8.3 | 56.7 | 139.9 | 224.9 | 322.4 | 148.0 |
| 12.9 to 15.5 | 6.2 | 45.2 | 113.3 | 179.6 | 259.7 | 111.2 |
| 15.5 to 18.1 | 3.8 | 30.0 | 72.4 | 119.3 | 170.9 | 68.1 |
| 18.1 to 20.6 | 3.8 | 24.7 | 58.2 | 96.7 | 140.1 | 49.4 |
| 20.6 to 23.2 | 2.3 | 12.4 | 31.5 | 54.4 | 77.3 | 26.2 |
| 23.2 to 25.8 | 2.2 | 10.8 | 27.3 | 47.2 | 69.5 | 23.3 |
| 25.8 to 28.4 | 1.3 | 8.6 | 21.0 | 35.3 | 50.2 | 16.5 |
| 28.4 to 31.0 | 0.5 | 2.8 | 7.1 | 11.2 | 16.0 | 4.7 |
| 31.0 to 33.6 | 0.0 | 0.2 | 0.6 | 0.9 | 0.9 | 0.4 |
| 33.6 to 36.1 | 2.0 | 10.0 | 26.4 | 43.3 | 56.9 | 12.2 |
| 36.1 to 38.7 | 0.9 | 4.5 | 12.3 | 19.5 | 27.6 | 5.9 |
| 41.3 to 43.9 | 0.6 | 3.9 | 10.7 | 18.0 | 23.6 | 5.3 |
| 43.9 to 46.5 | 2.2 | 10.9 | 30.8 | 49.9 | 67.4 | 15.6 |
| 46.5 to 49.0 | 0.7 | 3.3 | 10.0 | 16.0 | 19.9 | 3.6 |
| 49.0 to 51.6 | 0.0 | 0.3 | 0.8 | 1.0 | 1.6 | 0.3 |
| 51.6 to 54.2 | 0.6 | 2.8 | 8.9 | 13.3 | 17.1 | 3.3 |
| 56.8 to 59.4 | 0.4 | 2.3 | 9.4 | 13.2 | 16.8 | 3.3 |
| 59.4 to 61.9 | 0.7 | 3.9 | 12.1 | 18.8 | 25.8 | 5.7 |
| 61.9 to 64.5 | 1.5 | 6.9 | 33.8 | 47.2 | 65.6 | 14.1 |
| 64.5 to 67.1 | 1.1 | 5.0 | 22.5 | 32.4 | 45.5 | 10.0 |
| 67.1 to 69.7 | 0.0 | 0.0 | 0.1 | 0.1 | 0.4 | 0.1 |
| 69.7 to 72.3 | 0.6 | 3.0 | 16.6 | 21.5 | 34.4 | 6.5 |
| 72.3 to 74.8 | 0.1 | 1.7 | 2.5 | 7.2 | 6.9 | 2.0 |
| 74.8 to 77.4 | 0.3 | 1.8 | 4.5 | 7.6 | 10.7 | 2.8 |
| 77.4 to 80.0 | 0.2 | 1.3 | 3.9 | 5.9 | 8.4 | 2.2 |
| 80.0 to 82.6 | 0.3 | 2.1 | 6.7 | 11.3 | 16.1 | 3.6 |
| 82.6 to 85.2 | 0.2 | 0.9 | 2.9 | 4.8 | 6.3 | 1.5 |
| 85.2 to 87.7 | 0.0 | 0.0 | 0.1 | 0.1 | 0.1 | 0.0 |
| 87.7 to 90.3 | 0.4 | 1.0 | 3.7 | 6.2 | 7.4 | 1.6 |
| 90.3 to 92.9 | 0.5 | 1.2 | 4.7 | 7.1 | 9.0 | 2.1 |
| 92.9 to 95.5 | 0.4 | 1.1 | 3.6 | 6.8 | 7.8 | 2.0 |
| 103.2 to 105.8 | 0.6 | 1.4 | 5.3 | 8.6 | 11.1 | 2.3 |
| 105.8 to 108.4 | 0.1 | 0.9 | 2.0 | 3.7 | 4.9 | 1.3 |
| 108.4 to 111.0 | 0.4 | 1.7 | 4.3 | 8.0 | 11.3 | 2.5 |
| 111.0 to 113.6 | 0.1 | 0.9 | 1.9 | 4.0 | 5.1 | 1.3 |
| 113.6 to 116.1 | 0.1 | 1.0 | 1.9 | 4.2 | 4.9 | 1.4 |
| 121.3 to 123.9 | 0.3 | 2.6 | 4.5 | 9.5 | 13.5 | 3.3 |
| 131.6 to 134.2 | 0.1 | 0.7 | 1.0 | 2.5 | 3.1 | 0.9 |
| 134.2 to 136.8 | 0.2 | 1.9 | 2.8 | 6.4 | 9.3 | 2.3 |
| 136.8 to 139.4 | 0.0 | 0.1 | 0.3 | 0.5 | 0.9 | 0.2 |
| 139.4 to 141.9 | 0.1 | 1.0 | 1.6 | 3.2 | 4.4 | 1.1 |
| 141.9 to 144.5 | 0.1 | 1.6 | 2.0 | 5.1 | 7.0 | 1.6 |
| 147.1 to 149.7 | 0.2 | 2.5 | 3.4 | 7.9 | 11.9 | 2.6 |
| 149.7 to 152.3 | 0.2 | 2.6 | 3.4 | 8.2 | 11.1 | 2.5 |
| 152.3 to 154.8 | 0.2 | 2.6 | 3.4 | 8.2 | 11.4 | 2.7 |
| 154.8 to 157.4 | 0.3 | 3.0 | 3.9 | 9.4 | 12.9 | 2.9 |
| 157.4 to 160.0 | 0.2 | 2.1 | 2.5 | 6.4 | 8.6 | 1.9 |
| 160.0 to 162.6 | 0.1 | 1.0 | 1.3 | 3.4 | 4.3 | 1.0 |
| 162.6 to 165.2 | 0.1 | 1.4 | 1.7 | 3.9 | 5.6 | 1.2 |
| 165.2 to 167.8 | 0.0 | 0.0 | 0.1 | 0.1 | 0.2 | 0.0 |

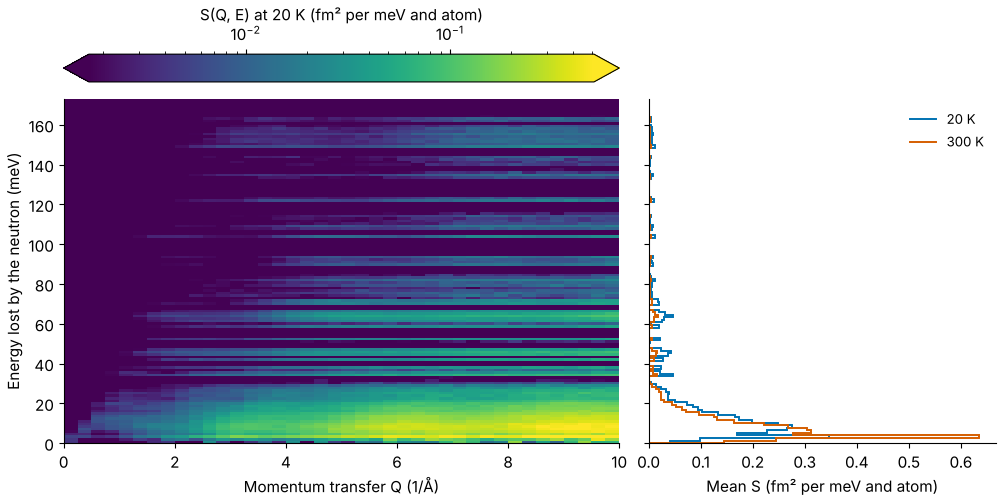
The coherent one-phonon scattering by a powder of F1 at 20 K (left, on a logarithmic scale), and its mean over Q from 2 to 10 1/Å at two temperatures (right). The speckle comes from sampling 100 vectors in each shell of Q.

These are the peaks of the mean spectrum at 20 K. A peak is a bin, 1.29 meV wide, that stands over three combined standard errors above the dip between it and any higher one. The search starts after the first bin that lies wholly above 0.1 THz, and at most the ten highest are listed.

| Energy (meV) | THz | S (fm² per meV and atom) | Standard error of S over ten batches of directions |
| --- | --- | --- | --- |
| 3.2 | 0.78 | 0.3457 | ±0.0071 |
| 8.4 | 2.03 | 0.2746 | ±0.0035 |
| 34.2 | 8.27 | 0.0461 | ±0.0007 |
| 38.1 | 9.20 | 0.0245 | ±0.0004 |
| 41.9 | 10.14 | 0.0277 | ±0.0003 |
| 45.8 | 11.08 | 0.0425 | ±0.0005 |
| 52.3 | 12.64 | 0.0211 | ±0.0005 |
| 58.7 | 14.20 | 0.0208 | ±0.0004 |
| 63.9 | 15.44 | 0.0462 | ±0.0005 |
| 70.3 | 17.00 | 0.0199 | ±0.0001 |

### Limits

As a test, six supercells were drawn from the harmonic phonons' own distribution of displacements, with zero-point motion. This is the rms force that the harmonic constants miss in them, as a share of the whole, at the first of 100, 300 and 600 K where it passes 40%. The test's supercell is smaller than the phonons', and has harmonic constants of its own. A large share need not shift an element's mean frequency much.

| T (K) | All atoms of F1 | B | F | Na | Sb |
| --- | --- | --- | --- | --- | --- |
| 100 | 28% | 24% | 31% | 42% | 20% |
| 300 | 51% | 33% | 60% | 53% | 26% |

The bars cover the sampling alone. Incoherent scattering, absorption, scattering by several phonons and the modes' widths are left out, as is which Q and E an instrument can reach. With the force constants interpolated between the supercell's own wave vectors, F1 has imaginary modes down to 0.39i THz, which are left out of any sum that meets them. At q = (−1/17, −1/17, −1/17) in the conventional cell's reciprocal axes, interpolation gives 0.39i THz, and a supercell that holds that wave vector gives 0.23 THz. So that mode is an artefact of the interpolation. False softness tends to overstate the atoms' thermal motion, and makes other values that hang on the lowest modes less sure. In F1 51% of the rms force at 300 K isn't harmonic, so its values at that temperature and above are rough. For Na in F1 42% of the rms force isn't harmonic at 100 K, so that element's motion is rough from there. No separate long-range electric term is added to the phonons, so the splitting of longitudinal from transverse optical modes is missing at Γ and rough near it. Neutrons are strongly absorbed by natural B, and that absorption is left out.

## Powder patterns and thermal motion of polymorph F1

DFT here is VASP in r²SCAN+rVV10.

The phonons here are calculated in the learned interatomic potential that was used for the structure search.

A powder pattern is how a laboratory would recognise the phase. The lines' places follow from the cell by Bragg's law, λ = 2d sin θ, and their strengths from the structure factor F = Σ f·exp(−2π² g·U·g)·exp(2πi g·r), summed over the atoms. Here g is the reciprocal vector of length 1/d, r an atom's place, U its tensor of mean square displacements, and f its scattering strength. For X-rays f starts at the atomic number and falls with sin θ/λ, and for neutrons it's a fixed length, which doesn't grow with the atomic number. Both come from standard tables for neutral, natural atoms. The wavelength is set to λ = 1.5406 Å (copper Kα₁) throughout.

Polymorph F1's values are those of ordering F1-1 (P1, 44 atoms) alone. It stands for 100% of the weight at 300 K, which is its own and that of any other orderings that weren't calculated and are assigned to it. It is periodic, so disorder among the sites isn't included.

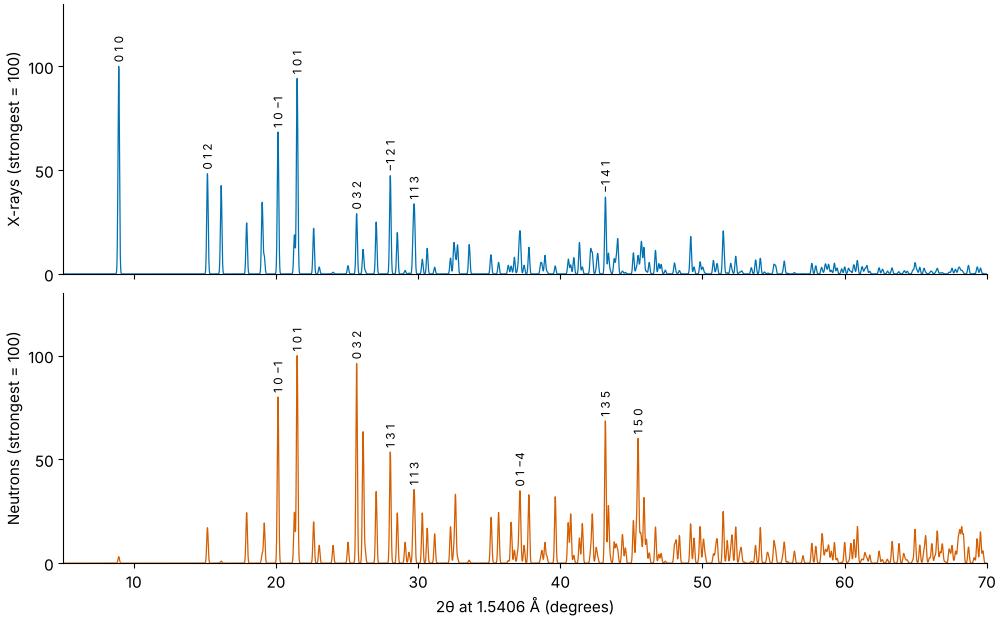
The calculated powder pattern of F1, for X-rays (top) and neutrons (bottom). Lines are given a full width of 0.12°, and some strong peaks are labelled, in the conventional cell of F1, by the reflection that adds the most at their top.

### Polymorph F1

DFT's static cell, in P1, has a = 4.666, b = 10.795 and c = 11.689 Å, with α = 68.2°, β = 90.0° and γ = 77.5°. The thermal strain comes from the learned potential's phonons in twelve strained cells. To first order it is the elastic compliance times Σ E·γ/V, where E is a mode's energy with its zero-point part, γ its Grüneisen tensor and V the volume. At 300 K that gives 1.93%, 1.42% and 1.52% along a, b and c. The cell then has a = 4.756, b = 10.949 and c = 11.866 Å, with α = 68.1°, β = 90.0° and γ = 77.5°, which is 4.9% larger in volume. The fractional coordinates are left as DFT's.

#### Thermal motion

An atom of mass m has U = Σ E·e·e*/(m·ω²), averaged over the mesh's wave vectors and summed over the branches, where E is a mode's energy with its zero-point part and e the atom's part of its eigenvector. These come from the learned potential's harmonic phonons, on a mesh of 12×6×6. A finite mesh misses a little of the longest waves' motion. At 300 K the distinct sites have the following, in Å², with B = 8π²U for the mean.

| Element and Wyckoff letter | x | y | z | Least U | Middle | Greatest | Mean U | B |
| --- | --- | --- | --- | --- | --- | --- | --- | --- |
| B a | 0.1850 | 0.8700 | 0.6981 | 0.0168 | 0.0188 | 0.0311 | 0.0222 | 1.76 |
| B a | 0.4243 | 0.5658 | 0.1142 | 0.0185 | 0.0205 | 0.0290 | 0.0227 | 1.79 |
| B a | 0.4280 | 0.3452 | 0.9186 | 0.0133 | 0.0170 | 0.0243 | 0.0182 | 1.44 |
| B a | 0.6428 | 0.9535 | 0.9511 | 0.0136 | 0.0187 | 0.0286 | 0.0203 | 1.60 |
| B a | 0.8035 | 0.8699 | 0.1984 | 0.0166 | 0.0181 | 0.0318 | 0.0222 | 1.75 |
| B a | 0.8705 | 0.5660 | 0.6141 | 0.0182 | 0.0202 | 0.0302 | 0.0229 | 1.81 |
| B a | 0.0866 | 0.3452 | 0.4185 | 0.0133 | 0.0179 | 0.0232 | 0.0181 | 1.43 |
| B a | 0.2613 | 0.9537 | 0.4507 | 0.0148 | 0.0191 | 0.0274 | 0.0205 | 1.61 |
| F a | 0.1840 | 0.0006 | 0.6908 | 0.0180 | 0.0339 | 0.1110 | 0.0543 | 4.29 |
| F a | 0.1796 | 0.1952 | 0.2029 | 0.0152 | 0.0252 | 0.0293 | 0.0232 | 1.83 |
| F a | 0.2450 | 0.4654 | 0.9106 | 0.0159 | 0.0318 | 0.0623 | 0.0366 | 2.89 |
| F a | 0.2483 | 0.2539 | 0.9079 | 0.0158 | 0.0248 | 0.0277 | 0.0227 | 1.80 |
| F a | 0.1747 | 0.6476 | 0.0421 | 0.0181 | 0.0357 | 0.0515 | 0.0351 | 2.77 |
| F a | 0.5880 | 0.2758 | 0.0383 | 0.0140 | 0.0269 | 0.0321 | 0.0243 | 1.92 |
| F a | 0.5157 | 0.0016 | 0.4132 | 0.0166 | 0.0260 | 0.0424 | 0.0283 | 2.24 |
| F a | 0.9154 | 0.8493 | 0.6808 | 0.0230 | 0.0366 | 0.1016 | 0.0537 | 4.24 |
| F a | 0.6771 | 0.0010 | 0.1909 | 0.0175 | 0.0338 | 0.1110 | 0.0541 | 4.27 |
| F a | 0.3505 | 0.8579 | 0.5849 | 0.0155 | 0.0236 | 0.0656 | 0.0349 | 2.75 |
| F a | 0.0303 | 0.0558 | 0.4487 | 0.0192 | 0.0255 | 0.0445 | 0.0297 | 2.35 |
| F a | 0.7812 | 0.8745 | 0.8913 | 0.0178 | 0.0523 | 0.0832 | 0.0511 | 4.03 |
| F a | 0.6257 | 0.3592 | 0.8310 | 0.0180 | 0.0308 | 0.0389 | 0.0293 | 2.31 |
| F a | 0.6609 | 0.5449 | 0.0482 | 0.0227 | 0.0450 | 0.0503 | 0.0393 | 3.10 |
| F a | 0.3490 | 0.4225 | 0.1747 | 0.0155 | 0.0249 | 0.0324 | 0.0243 | 1.92 |
| F a | 0.7739 | 0.6002 | 0.7108 | 0.0179 | 0.0337 | 0.0590 | 0.0368 | 2.91 |
| F a | 0.0936 | 0.8480 | 0.1809 | 0.0216 | 0.0365 | 0.1032 | 0.0538 | 4.25 |
| F a | 0.4848 | 0.1951 | 0.7029 | 0.0151 | 0.0252 | 0.0298 | 0.0234 | 1.85 |
| F a | 0.1489 | 0.4657 | 0.4103 | 0.0166 | 0.0323 | 0.0607 | 0.0365 | 2.89 |
| F a | 0.3576 | 0.2540 | 0.4081 | 0.0158 | 0.0230 | 0.0291 | 0.0226 | 1.79 |
| F a | 0.6546 | 0.5452 | 0.5482 | 0.0220 | 0.0448 | 0.0518 | 0.0395 | 3.12 |
| F a | 0.9959 | 0.2759 | 0.5383 | 0.0142 | 0.0285 | 0.0305 | 0.0244 | 1.93 |
| F a | 0.7725 | 0.0556 | 0.9486 | 0.0205 | 0.0246 | 0.0439 | 0.0297 | 2.34 |
| F a | 0.7338 | 0.7694 | 0.2982 | 0.0154 | 0.0405 | 0.0974 | 0.0511 | 4.04 |
| F a | 0.3542 | 0.7688 | 0.7977 | 0.0153 | 0.0393 | 0.0984 | 0.0510 | 4.03 |
| F a | 0.6478 | 0.8585 | 0.0854 | 0.0150 | 0.0247 | 0.0651 | 0.0349 | 2.76 |
| F a | 0.3409 | 0.0015 | 0.9132 | 0.0149 | 0.0277 | 0.0424 | 0.0283 | 2.24 |
| F a | 0.2011 | 0.8755 | 0.3903 | 0.0186 | 0.0529 | 0.0826 | 0.0514 | 4.06 |
| F a | 0.8750 | 0.3589 | 0.3311 | 0.0173 | 0.0295 | 0.0401 | 0.0290 | 2.29 |
| F a | 0.0384 | 0.6478 | 0.5420 | 0.0193 | 0.0350 | 0.0516 | 0.0353 | 2.79 |
| F a | 0.0888 | 0.4227 | 0.6745 | 0.0152 | 0.0249 | 0.0335 | 0.0245 | 1.93 |
| F a | 0.4871 | 0.6001 | 0.2107 | 0.0183 | 0.0333 | 0.0584 | 0.0367 | 2.89 |
| Na a | 0.8713 | 0.6621 | 0.8733 | 0.0219 | 0.0231 | 0.0466 | 0.0305 | 2.41 |
| Na a | 0.3273 | 0.6621 | 0.3732 | 0.0217 | 0.0244 | 0.0457 | 0.0306 | 2.41 |
| Sb a | 0.5592 | 0.2115 | 0.2482 | 0.0137 | 0.0148 | 0.0169 | 0.0151 | 1.19 |
| Sb a | 0.0888 | 0.2117 | 0.7480 | 0.0135 | 0.0146 | 0.0177 | 0.0153 | 1.21 |

| T (K) | Mean U of B | Mean U of F | Mean U of Na | Mean U of Sb |
| --- | --- | --- | --- | --- |
| 0 | 0.0038 | 0.0057 | 0.0057 | 0.0017 |
| 100 | 0.0083 | 0.0134 | 0.0116 | 0.0053 |
| 200 | 0.0145 | 0.0245 | 0.0208 | 0.0102 |
| 300 | 0.0209 | 0.0359 | 0.0306 | 0.0152 |
| 400 | 0.0273 | 0.0475 | 0.0404 | 0.0202 |
| 600 | 0.0404 | 0.0709 | 0.0602 | 0.0302 |
| 900 | 0.0601 | 0.1060 | 0.0901 | 0.0453 |

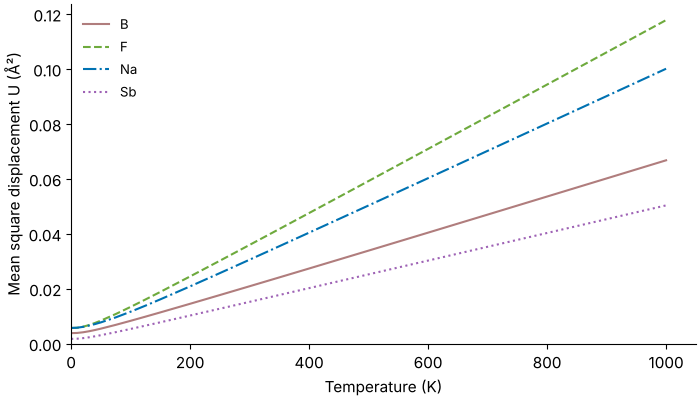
The harmonic mean square displacement along one direction in F1, averaged over directions and over each element's atoms. What remains at 0 K is zero-point motion.

#### The strongest X-ray line, worked through

For 0 1 0, d = 9.8808 Å, so 2θ = 8.94° and sin θ/λ = 0.0506 per Å. Each element's sum is over its atoms in the calculated cell of 44, and holds their phases and thermal factors.

| Element | f (electrons) | Sum, real part | Imaginary part |
| --- | --- | --- | --- |
| B | 4.72 | 0.325 | −1.179 |
| F | 8.81 | 0.509 | −0.398 |
| Na | 10.57 | −1.044 | −1.693 |
| Sb | 49.89 | 0.476 | 1.935 |

Adding f times each sum gives |F| = 72.1 electrons. The line's strength is |F|² times the number of equivalent reflections, 2, times the Lorentz and polarisation factor (1 + cos²2θ)/(sin²θ·cos θ) = 326.1. Neutrons have the same form without the factor 1 + cos²2θ.

#### Lines

From 2θ = 3.1° to 70°, 361 distinct reflections reach 1% of the strongest for X-rays or for neutrons. These are the 150 strongest. Reflections that overlap are listed apart.

| h k l | d (Å) | 2θ (°) | Equivalents | X-ray F (electrons) | X-ray strength (strongest = 100) | Neutron F (fm) | Neutron strength (strongest = 100) |
| --- | --- | --- | --- | --- | --- | --- | --- |
| 0 1 0 | 9.8808 | 8.94 | 2 | 72.1 | 100.0 | 5.2 | 3.2 |
| 0 1 2 | 5.8311 | 15.18 | 2 | 85.6 | 48.3 | 20.6 | 17.8 |
| 0 0 2 | 5.4847 | 16.15 | 2 | 85.6 | 42.6 | 5.3 | 1.0 |
| 0 2 0 | 4.9404 | 17.94 | 2 | 72.4 | 24.6 | 28.9 | 25.2 |
| 0 2 2 | 4.6593 | 19.03 | 2 | 91.1 | 34.4 | 13.1 | 4.6 |
| 1 0 0 | 4.6249 | 19.18 | 2 | 32.3 | 4.3 | 19.5 | 10.1 |
| 1 1 0 | 4.6238 | 19.18 | 2 | 32.2 | 4.2 | 19.4 | 10.0 |
| 1 0 −1 | 4.4043 | 20.15 | 2 | 96.5 | 34.3 | 41.8 | 42.1 |
| 1 1 1 | 4.4041 | 20.15 | 2 | 96.0 | 34.0 | 41.3 | 41.1 |
| 0 1 −2 | 4.1681 | 21.30 | 2 | 75.5 | 18.7 | 34.2 | 25.4 |
| 1 0 1 | 4.1320 | 21.49 | 2 | 121.2 | 47.4 | 49.6 | 52.4 |
| 1 1 −1 | 4.1305 | 21.50 | 2 | 120.9 | 47.1 | 49.4 | 51.9 |
| −1 1 1 | 3.9230 | 22.65 | 2 | 61.6 | 11.0 | 23.4 | 10.5 |
| 1 2 1 | 3.9215 | 22.66 | 2 | 62.0 | 11.1 | 23.1 | 10.3 |
| −1 1 2 | 3.5497 | 25.07 | 2 | 29.1 | 2.0 | 18.1 | 5.2 |
| 1 2 2 | 3.5490 | 25.07 | 2 | 29.3 | 2.0 | 18.2 | 5.3 |
| 0 3 2 | 3.4668 | 25.68 | 2 | 114.2 | 29.0 | 81.4 | 100.0 |
| 1 −1 1 | 3.4085 | 26.12 | 2 | 52.6 | 5.9 | 47.6 | 33.1 |
| 1 2 −1 | 3.4069 | 26.14 | 2 | 52.7 | 5.9 | 47.6 | 33.1 |
| 0 3 0 | 3.2936 | 27.05 | 2 | 112.1 | 25.0 | 51.2 | 35.8 |
| −1 2 1 | 3.1800 | 28.04 | 2 | 114.0 | 24.0 | 46.9 | 28.1 |
| 1 3 1 | 3.1785 | 28.05 | 2 | 113.5 | 23.7 | 46.9 | 28.0 |
| 0 2 −2 | 3.1256 | 28.54 | 2 | 105.8 | 19.9 | 45.1 | 25.1 |
| −1 2 2 | 3.0680 | 29.08 | 2 | 22.3 | 0.8 | 21.0 | 5.3 |
| 1 3 2 | 3.0670 | 29.09 | 2 | 22.1 | 0.8 | 21.0 | 5.2 |
| −1 1 3 | 3.0101 | 29.65 | 2 | 77.0 | 9.7 | 30.3 | 10.5 |
| 1 2 3 | 3.0099 | 29.66 | 2 | 77.0 | 9.7 | 30.4 | 10.6 |
| 1 1 3 | 3.0017 | 29.74 | 2 | 92.0 | 13.8 | 36.3 | 15.1 |
| 1 0 −3 | 3.0013 | 29.74 | 2 | 91.6 | 13.6 | 36.1 | 14.9 |
| 0 1 4 | 2.9480 | 30.29 | 2 | 67.3 | 7.1 | 47.7 | 25.1 |
| 0 2 4 | 2.9156 | 30.64 | 2 | 89.8 | 12.3 | 40.2 | 17.4 |
| 1 −1 2 | 2.8683 | 31.16 | 2 | 33.2 | 1.6 | 26.6 | 7.4 |
| 1 2 −2 | 2.8671 | 31.17 | 2 | 33.3 | 1.6 | 26.6 | 7.4 |
| −1 2 3 | 2.7713 | 32.28 | 2 | 53.2 | 3.9 | 30.7 | 9.2 |
| 1 3 3 | 2.7707 | 32.28 | 2 | 52.7 | 3.8 | 30.3 | 9.0 |
| 1 0 3 | 2.7516 | 32.51 | 2 | 73.5 | 7.2 | 19.0 | 3.5 |
| 1 1 −3 | 2.7508 | 32.52 | 2 | 73.2 | 7.2 | 18.9 | 3.4 |
| 0 0 4 | 2.7424 | 32.63 | 2 | 71.5 | 6.8 | 59.2 | 33.7 |
| 1 −2 1 | 2.7312 | 32.76 | 2 | 73.1 | 7.1 | 12.1 | 1.4 |
| 1 3 −1 | 2.7299 | 32.78 | 2 | 72.9 | 7.0 | 11.7 | 1.3 |
| 0 3 4 | 2.6659 | 33.59 | 2 | 78.8 | 7.8 | 12.2 | 1.4 |
| 0 4 2 | 2.6647 | 33.60 | 2 | 72.4 | 6.6 | 3.5 | 0.1 |
| −1 3 1 | 2.5541 | 35.11 | 2 | 58.5 | 3.9 | 25.6 | 5.5 |
| 1 4 1 | 2.5530 | 35.12 | 2 | 57.9 | 3.8 | 25.7 | 5.5 |
| −1 3 2 | 2.5516 | 35.14 | 2 | 29.9 | 1.0 | 28.5 | 6.8 |
| 1 4 2 | 2.5506 | 35.16 | 2 | 29.8 | 1.0 | 28.3 | 6.7 |
| 1 2 4 | 2.5159 | 35.66 | 2 | 50.2 | 2.8 | 39.4 | 12.6 |
| −1 1 4 | 2.5158 | 35.66 | 2 | 50.7 | 2.8 | 39.6 | 12.8 |
| 1 1 4 | 2.4571 | 36.54 | 2 | 42.9 | 1.9 | 36.5 | 10.4 |
| 1 0 −4 | 2.4568 | 36.55 | 2 | 42.4 | 1.9 | 36.1 | 10.1 |
| 0 3 −2 | 2.4423 | 36.77 | 2 | 88.3 | 8.0 | 29.2 | 6.5 |
| −1 3 3 | 2.4216 | 37.10 | 2 | 68.0 | 4.7 | 9.1 | 0.6 |
| −1 2 4 | 2.4197 | 37.13 | 2 | 39.3 | 1.6 | 36.3 | 10.0 |
| 1 3 4 | 2.4194 | 37.13 | 2 | 39.2 | 1.5 | 36.2 | 9.9 |
| 0 1 −4 | 2.4157 | 37.19 | 2 | 126.2 | 15.9 | 55.0 | 22.8 |
| 1 −2 2 | 2.3798 | 37.77 | 2 | 39.7 | 1.5 | 37.9 | 10.5 |
| 1 3 −2 | 2.3788 | 37.79 | 2 | 39.6 | 1.5 | 37.9 | 10.5 |
| 2 1 0 | 2.3782 | 37.80 | 2 | 101.6 | 10.0 | 43.7 | 14.0 |
| 2 0 0 | 2.3125 | 38.92 | 2 | 70.5 | 4.5 | 27.6 | 5.3 |
| 2 2 0 | 2.3119 | 38.92 | 2 | 70.2 | 4.5 | 27.1 | 5.1 |
| 1 0 4 | 2.2718 | 39.64 | 2 | 47.0 | 1.9 | 49.7 | 16.6 |
| 1 1 −4 | 2.2712 | 39.65 | 2 | 47.2 | 1.9 | 50.0 | 16.8 |
| 2 0 1 | 2.2231 | 40.55 | 2 | 42.0 | 1.5 | 36.4 | 8.5 |
| 2 2 −1 | 2.2224 | 40.56 | 2 | 41.2 | 1.4 | 36.0 | 8.3 |
| −1 3 4 | 2.2136 | 40.73 | 2 | 51.5 | 2.2 | 43.9 | 12.3 |
| 1 4 4 | 2.2132 | 40.74 | 2 | 51.6 | 2.2 | 44.0 | 12.4 |
| 2 1 2 | 2.1821 | 41.34 | 2 | 98.1 | 7.6 | 32.0 | 6.4 |
| 2 1 −2 | 2.1817 | 41.35 | 2 | 97.5 | 7.5 | 31.7 | 6.2 |
| −2 1 1 | 2.1721 | 41.54 | 2 | 46.9 | 1.7 | 40.6 | 10.2 |
| 2 3 1 | 2.1714 | 41.56 | 2 | 46.3 | 1.7 | 39.9 | 9.8 |
| 2 −1 0 | 2.1433 | 42.13 | 2 | 87.8 | 5.9 | 23.0 | 3.2 |
| 2 3 0 | 2.1424 | 42.14 | 2 | 87.8 | 5.8 | 23.1 | 3.2 |
| 0 5 2 | 2.1372 | 42.25 | 2 | 112.1 | 9.5 | 63.5 | 24.2 |
| −1 2 5 | 2.0942 | 43.16 | 2 | 115.5 | 9.6 | 65.9 | 25.1 |
| 1 3 5 | 2.0942 | 43.16 | 2 | 116.1 | 9.7 | 66.2 | 25.3 |
| −1 4 1 | 2.0935 | 43.18 | 2 | 115.4 | 9.6 | 44.3 | 11.3 |
| 1 5 1 | 2.0927 | 43.20 | 2 | 115.2 | 9.5 | 44.7 | 11.5 |
| 0 2 −4 | 2.0841 | 43.38 | 2 | 117.9 | 9.9 | 70.6 | 28.6 |
| 2 0 2 | 2.0660 | 43.78 | 2 | 72.6 | 3.7 | 30.5 | 5.3 |
| 2 2 −2 | 2.0653 | 43.80 | 2 | 72.2 | 3.6 | 30.6 | 5.3 |
| 1 1 5 | 2.0546 | 44.04 | 2 | 109.4 | 8.2 | 23.4 | 3.0 |
| 1 0 −5 | 2.0543 | 44.05 | 2 | 108.8 | 8.1 | 23.0 | 2.9 |
| 2 −1 1 | 2.0410 | 44.35 | 2 | 27.7 | 0.5 | 32.4 | 5.8 |
| 2 3 −1 | 2.0401 | 44.37 | 2 | 27.6 | 0.5 | 32.2 | 5.7 |
| 0 5 4 | 2.0069 | 45.14 | 2 | 125.2 | 10.2 | 63.1 | 21.3 |
| −2 1 3 | 1.9987 | 45.34 | 2 | 44.0 | 1.2 | 36.7 | 7.2 |
| 2 3 3 | 1.9985 | 45.34 | 2 | 43.4 | 1.2 | 36.4 | 7.0 |
| 1 −4 0 | 1.9939 | 45.45 | 2 | 70.9 | 3.2 | 63.7 | 21.4 |
| 2 1 3 | 1.9938 | 45.45 | 2 | 27.4 | 0.5 | 31.6 | 5.3 |
| 2 1 −3 | 1.9934 | 45.46 | 2 | 26.7 | 0.5 | 31.1 | 5.1 |
| 1 5 0 | 1.9932 | 45.47 | 2 | 70.4 | 3.2 | 63.0 | 20.9 |
| 1 −3 2 | 1.9917 | 45.51 | 2 | 44.6 | 1.3 | 38.9 | 8.0 |
| 1 4 −2 | 1.9910 | 45.52 | 2 | 44.6 | 1.3 | 38.7 | 7.9 |
| 0 4 −2 | 1.9864 | 45.63 | 2 | 88.9 | 5.0 | 47.0 | 11.6 |
| −1 3 5 | 1.9832 | 45.71 | 2 | 105.6 | 7.0 | 28.6 | 4.3 |
| 1 4 5 | 1.9830 | 45.72 | 2 | 105.2 | 7.0 | 28.4 | 4.2 |
| 0 5 0 | 1.9762 | 45.88 | 2 | 120.4 | 9.1 | 53.0 | 14.6 |
| −2 2 1 | 1.9761 | 45.88 | 2 | 35.3 | 0.8 | 38.6 | 7.7 |
| 2 4 1 | 1.9753 | 45.91 | 2 | 35.5 | 0.8 | 39.0 | 7.9 |
| −1 4 4 | 1.9693 | 46.05 | 2 | 33.3 | 0.7 | 34.1 | 6.0 |
| 1 5 4 | 1.9688 | 46.06 | 2 | 32.9 | 0.7 | 33.9 | 5.9 |
| 0 3 6 | 1.9437 | 46.69 | 2 | 137.2 | 11.3 | 59.9 | 18.1 |
| 0 1 6 | 1.9346 | 46.93 | 2 | 91.3 | 5.0 | 29.5 | 4.3 |
| −2 2 3 | 1.8886 | 48.14 | 2 | 22.0 | 0.3 | 34.0 | 5.5 |
| 2 4 3 | 1.8880 | 48.16 | 2 | 21.7 | 0.3 | 33.7 | 5.4 |
| 2 0 3 | 1.8803 | 48.37 | 2 | 38.7 | 0.8 | 38.5 | 7.0 |
| 2 2 −3 | 1.8796 | 48.39 | 2 | 38.8 | 0.8 | 38.3 | 7.0 |
| 1 −4 1 | 1.8522 | 49.15 | 2 | 95.7 | 4.9 | 40.1 | 7.4 |
| 1 5 −1 | 1.8515 | 49.17 | 2 | 94.6 | 4.8 | 39.5 | 7.2 |
| −2 1 4 | 1.8429 | 49.41 | 2 | 45.9 | 1.1 | 31.7 | 4.6 |
| 2 3 4 | 1.8428 | 49.42 | 2 | 45.1 | 1.1 | 31.7 | 4.6 |
| 0 0 6 | 1.8282 | 49.84 | 2 | 105.8 | 5.8 | 62.0 | 17.3 |
| 1 3 6 | 1.8202 | 50.07 | 2 | 32.0 | 0.5 | 35.0 | 5.5 |
| −1 2 6 | 1.8202 | 50.07 | 2 | 32.4 | 0.5 | 35.2 | 5.6 |
| −1 5 3 | 1.7885 | 51.02 | 2 | 71.3 | 2.5 | 35.7 | 5.5 |
| 1 6 3 | 1.7879 | 51.04 | 2 | 71.1 | 2.5 | 35.7 | 5.5 |
| −2 3 2 | 1.7747 | 51.45 | 2 | 103.5 | 5.2 | 43.1 | 8.0 |
| 0 6 2 | 1.7746 | 51.45 | 2 | 82.3 | 3.3 | 37.4 | 6.0 |
| 2 5 2 | 1.7739 | 51.47 | 2 | 102.6 | 5.1 | 42.9 | 7.9 |
| −2 3 1 | 1.7658 | 51.73 | 2 | 24.6 | 0.3 | 35.8 | 5.4 |
| 2 5 1 | 1.7650 | 51.75 | 2 | 23.6 | 0.3 | 34.9 | 5.2 |
| 1 1 6 | 1.7547 | 52.08 | 2 | 37.5 | 0.7 | 39.7 | 6.6 |
| 1 0 −6 | 1.7545 | 52.09 | 2 | 37.8 | 0.7 | 39.8 | 6.6 |
| 1 −1 5 | 1.7468 | 52.33 | 2 | 96.3 | 4.3 | 46.9 | 9.1 |
| 1 2 −5 | 1.7464 | 52.34 | 2 | 96.0 | 4.3 | 46.9 | 9.1 |
| 0 5 6 | 1.7047 | 53.73 | 2 | 90.2 | 3.6 | 44.5 | 7.9 |
| 2 0 4 | 1.6950 | 54.06 | 2 | 92.5 | 3.7 | 45.4 | 8.1 |
| 2 2 −4 | 1.6945 | 54.08 | 2 | 92.2 | 3.7 | 45.5 | 8.2 |
| 0 5 −2 | 1.6674 | 55.03 | 2 | 97.2 | 3.9 | 36.7 | 5.2 |
| 1 3 7 | 1.5966 | 57.69 | 2 | 82.5 | 2.5 | 37.4 | 5.0 |
| −1 2 7 | 1.5966 | 57.69 | 2 | 82.3 | 2.5 | 37.2 | 4.9 |
| 0 4 −4 | 1.5628 | 59.06 | 2 | 71.6 | 1.8 | 41.7 | 6.0 |
| 3 1 1 | 1.5577 | 59.28 | 2 | 86.4 | 2.6 | 39.0 | 5.2 |
| 3 2 −1 | 1.5574 | 59.29 | 2 | 86.1 | 2.6 | 38.9 | 5.2 |
| 1 −4 3 | 1.5407 | 60.00 | 2 | 69.5 | 1.6 | 37.5 | 4.7 |
| 3 0 −2 | 1.5198 | 60.91 | 2 | 48.4 | 0.8 | 41.9 | 5.8 |
| 3 3 2 | 1.5196 | 60.92 | 2 | 48.7 | 0.8 | 42.2 | 5.8 |
| 3 1 3 | 1.4350 | 64.93 | 2 | 81.3 | 1.9 | 44.3 | 5.9 |
| 3 2 −3 | 1.4347 | 64.95 | 2 | 80.6 | 1.9 | 44.1 | 5.8 |
| 2 −1 5 | 1.4203 | 65.69 | 2 | 34.3 | 0.3 | 48.4 | 6.9 |
| 2 3 −5 | 1.4198 | 65.72 | 2 | 34.0 | 0.3 | 48.1 | 6.8 |
| 0 5 8 | 1.4052 | 66.49 | 2 | 12.3 | 0.0 | 44.8 | 5.8 |
| 0 3 −6 | 1.3894 | 67.34 | 2 | 53.6 | 0.8 | 47.1 | 6.3 |
| −2 2 7 | 1.3757 | 68.10 | 2 | 35.2 | 0.3 | 45.6 | 5.8 |
| 2 4 7 | 1.3756 | 68.11 | 2 | 35.0 | 0.3 | 45.4 | 5.8 |
| −1 4 8 | 1.3734 | 68.23 | 2 | 30.7 | 0.2 | 45.5 | 5.8 |
| 1 5 8 | 1.3734 | 68.23 | 2 | 30.5 | 0.2 | 45.2 | 5.7 |
| 0 0 8 | 1.3712 | 68.36 | 2 | 16.1 | 0.1 | 68.5 | 13.1 |
| 1 −1 7 | 1.3505 | 69.55 | 2 | 73.8 | 1.3 | 45.3 | 5.6 |
| 1 2 −7 | 1.3503 | 69.57 | 2 | 73.1 | 1.3 | 44.8 | 5.5 |

### Limits

As a test, six supercells were drawn from the harmonic phonons' own distribution of displacements, with zero-point motion. This is the rms force that the harmonic constants miss in them, as a share of the whole, at the first of 100, 300 and 600 K where it passes 40%. The test's supercell is smaller than the phonons', and has harmonic constants of its own. A large share need not shift an element's mean frequency much.

| T (K) | All atoms of F1 | B | F | Na | Sb |
| --- | --- | --- | --- | --- | --- |
| 100 | 28% | 24% | 31% | 42% | 20% |
| 300 | 51% | 33% | 60% | 53% | 26% |

Texture, absorption, anomalous scattering and diffuse scattering are left out. Each ordering is periodic, so lines that come only from its order would be weaker, broader or absent in a disordered sample. Neutrons are strongly absorbed by natural B, and that absorption is left out. With the force constants interpolated between the supercell's own wave vectors, F1 has imaginary modes down to 0.39i THz, which are left out of any sum that meets them. At q = (−1/17, −1/17, −1/17) in the conventional cell's reciprocal axes, interpolation gives 0.39i THz, and a supercell that holds that wave vector gives 0.23 THz. So that mode is an artefact of the interpolation. False softness tends to overstate the atoms' thermal motion, and makes other values that hang on the lowest modes less sure. In F1 51% of the rms force at 300 K isn't harmonic, so its values at that temperature and above are rough. For Na in F1 42% of the rms force isn't harmonic at 100 K, so that element's motion is rough from there. No separate long-range electric term is added to the phonons, so the splitting of longitudinal from transverse optical modes is missing at Γ and rough near it.

## Local structure and the atoms' vibrations of polymorph F1

The phonons here are calculated in the learned interatomic potential that was used for the structure search.

Total scattering and X-ray absorption fine structure see distances between atoms, blurred by vibration. Neighbours tend to move together, so the blur is less than their separate motions would give. For two atoms joined by the unit vector d, the mean square relative displacement is σ² = d·U₁·d + d·U₂·d − 2⟨(d·u₁)(d·u₂)⟩, where U is an atom's own mean square displacement and the last term is summed over all the phonons with their phases.

Polymorph F1's values are those of ordering F1-1 (P1, 44 atoms) alone. It stands for 100% of the weight at 300 K, which is its own and that of any other orderings that weren't calculated and are assigned to it. It is periodic, so disorder among the sites isn't included.

### Polymorph F1

The phonons are the learned potential's, from a supercell of 2772 atoms and a mesh of 12×6×6 wave vectors. Distances are those of its static structure, with no thermal expansion.

#### Near contacts

Each row is a set of contacts that symmetry makes equal, in the first shell of its two elements. Two elements are listed if their shortest distance is within 1.25 times the larger of their nearest-neighbour distances. A shell ends at the widest gap in their distances that begins within 1.35 times the shortest. σ² is in Å². The last column is the share of the two atoms' separate motion at 300 K that their moving together removes.

| Pair | Length (Å) | In the primitive cell | σ² at 20 K | σ² at 100 K | σ² at 200 K | σ² at 300 K | σ² at 450 K | σ² at 600 K | Correlation |
| --- | --- | --- | --- | --- | --- | --- | --- | --- | --- |
| B–F | 1.349 | 2 | 0.0021 | 0.0021 | 0.0021 | 0.0021 | 0.0023 | 0.0024 | 94% |
| B–F | 1.351 | 2 | 0.0021 | 0.0021 | 0.0021 | 0.0021 | 0.0023 | 0.0025 | 96% |
| B–F | 1.354 | 2 | 0.0021 | 0.0021 | 0.0021 | 0.0022 | 0.0023 | 0.0025 | 95% |
| B–F | 1.355 | 2 | 0.0021 | 0.0021 | 0.0021 | 0.0022 | 0.0023 | 0.0025 | 96% |
| B–F | 1.356 | 2 | 0.0021 | 0.0021 | 0.0022 | 0.0022 | 0.0024 | 0.0026 | 95% |
| B–F | 1.357 | 2 | 0.0021 | 0.0021 | 0.0022 | 0.0022 | 0.0023 | 0.0026 | 95% |
| B–F | 1.358 | 2 | 0.0021 | 0.0021 | 0.0022 | 0.0022 | 0.0023 | 0.0025 | 94% |
| B–F | 1.361 | 2 | 0.0022 | 0.0022 | 0.0022 | 0.0023 | 0.0024 | 0.0027 | 94% |
| B–F | 1.367 | 2 | 0.0022 | 0.0022 | 0.0022 | 0.0023 | 0.0024 | 0.0027 | 96% |
| B–F | 1.373 | 2 | 0.0023 | 0.0023 | 0.0024 | 0.0024 | 0.0027 | 0.0030 | 94% |
| B–F | 1.396 | 2 | 0.0025 | 0.0025 | 0.0026 | 0.0027 | 0.0030 | 0.0034 | 92% |
| B–F | 1.418 | 2 | 0.0027 | 0.0028 | 0.0029 | 0.0031 | 0.0036 | 0.0042 | 90% |
| B–F | 1.467 | 2 | 0.0033 | 0.0033 | 0.0036 | 0.0039 | 0.0047 | 0.0056 | 90% |
| B–F | 1.507 | 2 | 0.0036 | 0.0036 | 0.0039 | 0.0043 | 0.0052 | 0.0062 | 88% |
| B–F | 1.545 | 2 | 0.0041 | 0.0043 | 0.0046 | 0.0053 | 0.0067 | 0.0082 | 86% |
| B–F | 1.551 | 2 | 0.0045 | 0.0046 | 0.0051 | 0.0059 | 0.0075 | 0.0093 | 84% |
| Na–F | 2.341 | 2 | 0.0076 | 0.0100 | 0.0158 | 0.0223 | 0.0324 | 0.0427 | 58% |
| Na–F | 2.352 | 2 | 0.0077 | 0.0104 | 0.0167 | 0.0238 | 0.0347 | 0.0457 | 61% |
| Na–F | 2.373 | 2 | 0.0081 | 0.0118 | 0.0194 | 0.0278 | 0.0407 | 0.0537 | 56% |
| Na–F | 2.375 | 2 | 0.0082 | 0.0114 | 0.0186 | 0.0265 | 0.0388 | 0.0512 | 58% |
| Na–F | 2.397 | 2 | 0.0091 | 0.0142 | 0.0242 | 0.0349 | 0.0513 | 0.0679 | 57% |
| Na–F | 2.401 | 2 | 0.0077 | 0.0109 | 0.0177 | 0.0252 | 0.0369 | 0.0487 | 42% |
| Na–F | 2.421 | 2 | 0.0097 | 0.0152 | 0.0258 | 0.0372 | 0.0547 | 0.0725 | 53% |
| Na–F | 2.949 | 2 | 0.0198 | 0.0527 | 0.1003 | 0.1489 | 0.2223 | 0.2959 | −19% |
| Sb–F | 1.883 | 2 | 0.0016 | 0.0016 | 0.0017 | 0.0018 | 0.0022 | 0.0027 | 93% |

Where a shell is narrow, a measurement sees its thermal σ² and the static variance of its lengths added together. By kind, and split at any gap of over 0.2 Å, these are:

| Pair | Contacts in the primitive cell | Mean length (Å) | Static variance (Å²) | Thermal σ² at 20 K (Å²) | At 300 K | Range of lengths (Å) | Range of σ² at 300 K |
| --- | --- | --- | --- | --- | --- | --- | --- |
| B–F | 32 | 1.404 | 0.0049 | 0.0026 | 0.0030 | 1.349 to 1.551 | 0.0021 to 0.0059 |
| Na–F from 2.34 Å | 14 | 2.380 | 0.0007 | 0.0083 | 0.0282 | 2.341 to 2.421 | 0.0223 to 0.0372 |
| Na–F from 2.95 Å | 2 | 2.949 | 0.0000 | 0.0198 | 0.1489 | 2.949 to 2.949 | 0.1489 to 0.1489 |
| Sb–F | 2 | 1.883 | 0.0000 | 0.0016 | 0.0018 | 1.883 to 1.883 | 0.0018 to 0.0018 |

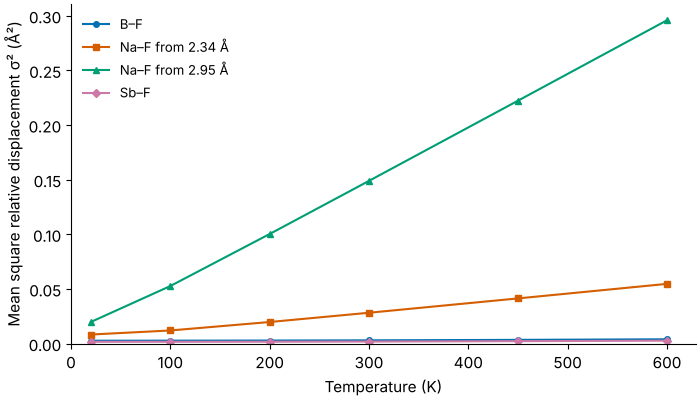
The mean σ² of each kind of near contact in F1. A stiff bond has a small value that rises slowly.

#### Pair distribution

Every pair within 13.5 Å adds a Gaussian of variance σ² at its distance. With ρᵢⱼ(r) the pairs of two elements per Å and per atom, each counted from both of its atoms, ρ the atoms per Å³ and w an element's weight, G(r) = Σ wᵢ·wⱼ·ρᵢⱼ(r)/(⟨w⟩²·r) − 4πr·ρ. Here ρ = 1/12.546. For X-rays w is taken as the atomic number, and for neutrons it is the natural element's scattering length in pymatgen's table. At 300 K, in 1/Å²:

| r (Å) | X-rays | neutrons |
| --- | --- | --- |
| 1.20 | −1.19 | −1.18 |
| 1.30 | −0.04 | 1.64 |
| 1.40 | 0.75 | 3.61 |
| 1.50 | −0.86 | −0.01 |
| 1.60 | −1.33 | −0.97 |
| 1.70 | −1.67 | −1.63 |
| 1.80 | −1.49 | −1.72 |
| 1.90 | −0.04 | −1.45 |
| 2.00 | −1.19 | −1.78 |
| 2.10 | −0.17 | −1.46 |
| 2.20 | 1.62 | 1.08 |
| 2.30 | 4.02 | 4.43 |
| 2.40 | 0.67 | 0.01 |
| 2.50 | −0.49 | −1.11 |
| 2.60 | −0.47 | −0.64 |
| 2.70 | −0.30 | −0.10 |
| 2.80 | −0.21 | 0.07 |
| 2.90 | −0.19 | −0.02 |
| 3.00 | −0.35 | −0.17 |
| 3.10 | −0.81 | −0.43 |
| 3.20 | −1.30 | −0.72 |
| 3.30 | −1.35 | −0.79 |
| 3.40 | −0.85 | −0.54 |
| 3.50 | −0.49 | −0.35 |
| 3.60 | −0.53 | −0.36 |
| 3.70 | −0.68 | −0.40 |
| 3.80 | −0.67 | −0.37 |
| 3.90 | −0.34 | −0.24 |
| 4.00 | 0.03 | 0.01 |
| 4.10 | 0.13 | 0.24 |
| 4.20 | 0.25 | 0.50 |
| 4.30 | 0.75 | 0.88 |
| 4.40 | 1.16 | 1.22 |
| 4.50 | 1.31 | 1.33 |
| 4.60 | 1.55 | 1.21 |
| 4.70 | 1.68 | 0.87 |
| 4.80 | 1.13 | 0.38 |
| 4.90 | 0.04 | −0.10 |
| 5.00 | −0.69 | −0.41 |
| 5.10 | −0.82 | −0.51 |
| 5.20 | −0.69 | −0.50 |
| 5.30 | −0.53 | −0.42 |
| 5.40 | −0.35 | −0.26 |
| 5.50 | −0.18 | −0.04 |
| 5.60 | −0.10 | 0.17 |
| 5.70 | −0.14 | 0.24 |
| 5.80 | −0.25 | 0.12 |
| 5.90 | −0.40 | −0.13 |
| 6.00 | −0.50 | −0.39 |
| 6.10 | −0.32 | −0.54 |
| 6.20 | 0.22 | −0.50 |
| 6.30 | 0.77 | −0.26 |
| 6.40 | 1.10 | 0.11 |
| 6.50 | 1.15 | 0.41 |
| 6.60 | 0.90 | 0.50 |
| 6.70 | 0.57 | 0.44 |
| 6.80 | 0.44 | 0.36 |
| 6.90 | 0.44 | 0.27 |
| 7.00 | 0.31 | 0.12 |
| 7.10 | −0.02 | −0.08 |
| 7.20 | −0.40 | −0.23 |
| 7.30 | −0.65 | −0.28 |
| 7.40 | −0.77 | −0.21 |
| 7.50 | −0.78 | −0.09 |
| 7.60 | −0.69 | 0.06 |
| 7.70 | −0.55 | 0.13 |
| 7.80 | −0.42 | 0.04 |
| 7.90 | −0.34 | −0.14 |
| 8.00 | −0.34 | −0.31 |

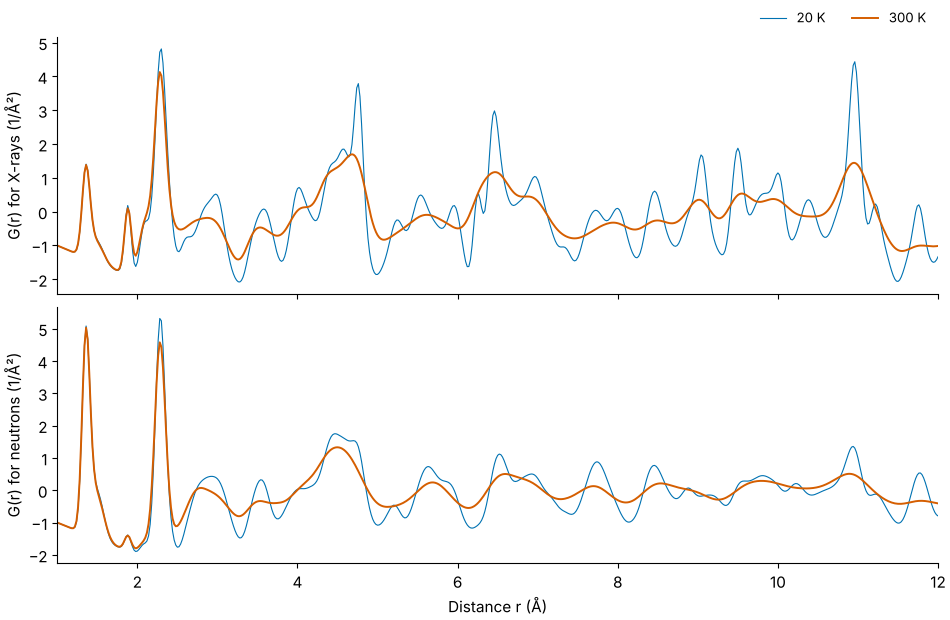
The reduced pair distribution function of F1 at 20 and 300 K, weighted for X-rays and for neutrons. The peaks' widths come from harmonic vibration alone, with no instrument's blur.

#### Kinetic energies and isotopes

An atom's kinetic energy K is half of its share of every mode's energy, and its mean force constant is its mass times its mean square angular frequency. K exceeds the classical 3kT/2 by an amount that, when hot, goes as the force constant over the mass, so among one element's sites the stiffest draws the heavy isotopes most. Modes too soft to count elsewhere are given their classical energy here. For a nominal isotope one unit heavier than the element's mean mass m, whether or not it has one, ln β = (K/kT − 3/2)/(m + 1), to first order in the mass. For the first site below at 300 K that is (90.336/25.852 − 1.5)/(10.81 + 1) = 168.87×10⁻³. Between two phases at equilibrium the difference of their 1000 ln β is the vibrational part of the fractionation, per thousand. In the heaviest elements the nucleus's size matters more.

| Element | Atoms | Nearest neighbour (Å) | K at 20 K (meV) | K at 300 K | K at 600 K | Force constant (N/m) | 1000 ln β at 300 K | At 600 K |
| --- | --- | --- | --- | --- | --- | --- | --- | --- |
| B | 2 | 1.351 | 84.415 | 90.336 | 110.230 | 629 | 168.87 | 53.51 |
| B | 2 | 1.354 | 83.978 | 89.958 | 109.967 | 624 | 167.63 | 53.08 |
| B | 2 | 1.358 | 84.645 | 89.864 | 109.417 | 606 | 167.32 | 52.18 |
| B | 2 | 1.349 | 85.272 | 90.766 | 110.332 | 629 | 170.28 | 53.68 |
| F | 2 | 1.373 | 32.421 | 51.585 | 84.877 | 234 | 24.77 | 7.08 |
| F | 2 | 1.883 | 28.846 | 48.116 | 82.625 | 158 | 18.06 | 4.90 |
| F | 2 | 1.358 | 33.173 | 52.426 | 85.500 | 257 | 26.40 | 7.68 |
| F | 2 | 1.467 | 32.647 | 49.912 | 83.592 | 188 | 21.54 | 5.84 |
| F | 2 | 1.354 | 34.002 | 52.783 | 85.721 | 265 | 27.09 | 7.90 |
| F | 2 | 1.418 | 32.403 | 50.486 | 84.046 | 204 | 22.65 | 6.28 |
| F | 2 | 1.396 | 34.218 | 51.727 | 84.835 | 231 | 25.05 | 7.04 |
| F | 2 | 1.351 | 34.176 | 53.044 | 85.894 | 271 | 27.59 | 8.06 |
| F | 2 | 1.507 | 37.342 | 52.939 | 85.304 | 242 | 27.39 | 7.49 |
| F | 2 | 1.355 | 34.583 | 52.826 | 85.719 | 264 | 27.17 | 7.89 |
| F | 2 | 1.349 | 34.092 | 53.011 | 85.890 | 271 | 27.53 | 8.06 |
| F | 2 | 1.361 | 33.667 | 52.387 | 85.430 | 254 | 26.32 | 7.62 |
| F | 2 | 1.367 | 32.861 | 52.149 | 85.278 | 249 | 25.86 | 7.47 |
| F | 2 | 1.551 | 30.691 | 48.496 | 82.756 | 161 | 18.80 | 5.03 |
| F | 2 | 1.357 | 33.836 | 52.632 | 85.608 | 260 | 26.80 | 7.79 |
| F | 2 | 1.356 | 33.827 | 52.660 | 85.636 | 262 | 26.85 | 7.81 |
| Na | 2 | 2.341 | 14.465 | 40.756 | 78.565 | 37 | 3.19 | 0.81 |
| Sb | 2 | 1.883 | 13.357 | 41.522 | 79.029 | 293 | 0.86 | 0.23 |

### Limits

As a test, six supercells were drawn from the harmonic phonons' own distribution of displacements, with zero-point motion. This is the rms force that the harmonic constants miss in them, as a share of the whole, at the first of 100, 300 and 600 K where it passes 40%. The test's supercell is smaller than the phonons', and has harmonic constants of its own. A large share need not shift an element's mean frequency much.

| T (K) | All atoms of F1 | B | F | Na | Sb |
| --- | --- | --- | --- | --- | --- |
| 100 | 28% | 24% | 31% | 42% | 20% |
| 300 | 51% | 33% | 60% | 53% | 26% |

The motion is harmonic, so the peaks are symmetric. These values have no error bar of their own. With the force constants interpolated between the supercell's own wave vectors, F1 has imaginary modes down to 0.39i THz, which are left out of any sum that meets them. At q = (−1/17, −1/17, −1/17) in the conventional cell's reciprocal axes, interpolation gives 0.39i THz, and a supercell that holds that wave vector gives 0.23 THz. So that mode is an artefact of the interpolation. False softness tends to overstate the atoms' thermal motion, and makes other values that hang on the lowest modes less sure. In F1 51% of the rms force at 300 K isn't harmonic, so its values at that temperature and above are rough. For Na in F1 42% of the rms force isn't harmonic at 100 K, so that element's motion is rough from there. No separate long-range electric term is added to the phonons, so the splitting of longitudinal from transverse optical modes is missing at Γ and rough near it. Neutrons are strongly absorbed by natural B, and that absorption is left out.
